# Simulated properties of CeCr2AgO8, polymorph S1 (part 2 of 2)

The nominal charges in CeCr2AgO8 are Ce +3, Cr +6, Ag +1 and O -2. A structure search gave the polymorphs and their orderings their names. “The learned potential” is the interatomic potential of that search. PET-MAD and PET-OMat are open learned potentials, and are named wherever they're used. These logs supplement a report on the compound, whose other calculations supply the inputs that aren't derived here.

S1, an ordered state, as partly relaxed in r²SCAN+rVV10 with no U, in fractional coordinates:
P-1; a 5.764, b 6.790, c 8.201, α 91.7, β 95.0, γ 97.9
Ce 2i 0.659 0.689 0.704
Cr 2i 0.211 0.811 0.476
Cr 2i 0.255 0.669 0.945
Ag 2i 0.188 0.153 0.832
O 2i 0.041 0.803 0.902
O 2i 0.184 0.958 0.322
O 2i 0.520 0.805 0.953
O 2i 0.774 0.439 0.881
O 2i 0.276 0.506 0.795
O 2i 0.395 0.645 0.446
O 2i 0.334 0.934 0.642
O 2i 0.048 0.298 0.488
Ce has 9 O at 2.39–2.70 Å; Cr has 4 O at 1.63–1.67 Å; Ag has 6 O at 2.31–2.67 Å.
By those neighbours, the Ce polyhedra share edges with one another and form isolated groups; no two Cr share an anion; the Ag polyhedra share edges with one another and form isolated groups. All the bonds between cations and anions together form a three-dimensional network.

A calculation below may use another cell or other axes, or relax the structure again.

## Dopants and hydrogen in polymorph S1 of CeCr₂AgO₈

### The set-up

A dopant is useful if it takes a site as an ion of another charge, and leaves its spare electron or hole in a band. For each of the crystal's ions, the ion of one charge more or less that is nearest to it in tabulated radius, from a list of common dopants, was tried where one was near enough. Hydrogen, which gets into most crystals, was put between the sites.

The supercell of 96 atoms, the settings of VASP's r²SCAN+rVV10+U, the formation energy and the crystal's chemical potentials are those of the native point defects. There the perfect cell's energy was −1218.6029 eV, and the band edges gave E_v = 3.605 eV and a gap of 1.46 eV.

### The dopants' chemical potentials

Each dopant is as rich as it can be without forming its pure element, or one of a few of its binaries with the crystal's elements. Its other compounds weren't calculated, and any that form first would raise its formation energy, so these values favour dissolving it. The transition levels don't depend on that. A substitute was tried ionised and neutral, and with one more carrier if the neutral one kept its first, since two carriers together can be cheaper than one.

VASP's last line for each pure dopant is this, with the cell that it's for.

```
Ca1     1 F= -.67510948E+01 E0= -.67486531E+01  d E =-.488345E-02
Sr1     1 F= -.14837438E+02 E0= -.14833116E+02  d E =-.864406E-02
N8      1 F= -.71353963E+02 E0= -.71353963E+02  d E =-.110970E-37
F4      1 F= -.11426469E+02 E0= -.11426469E+02  d E =-.148604E-58
Nb1     1 F= -.24539908E+02 E0= -.24535747E+02  d E =-.832239E-02
Zr2     1 F= -.45071006E+02 E0= -.45065775E+02  d E =-.104626E-01
H2      1 F= -.68199768E+01 E0= -.68199768E+01  d E =-.303716E-40
```

So for each atom they have −6.7487 eV for Ca, −14.8331 eV for Sr, −8.9192 eV for N, −2.8566 eV for F, −24.5357 eV for Nb, −22.5329 eV for Zr and −3.4100 eV for H.

For the binaries it printed these.

```
Ca1O1       1 F= -.19049449E+02 E0= -.19049449E+02  d E =-.453446E-72
Sr1O1       1 F= -.26671684E+02 E0= -.26671684E+02  d E =-.159330E-17
Sr1O2       1 F= -.32811781E+02 E0= -.32811781E+02  d E =-.103857E-11
Ce1N1       1 F= -.41280200E+02 E0= -.41275654E+02  d E =-.909236E-02  mag=     0.0000
Cr2N4       1 F= -.68055886E+02 E0= -.68055886E+02  d E =-.672029E-44
Cr1N1       1 F= -.25357847E+02 E0= -.25356076E+02  d E =-.354206E-02  mag=     2.9224
Cr6N3       1 F= -.11865790E+03 E0= -.11864139E+03  d E =-.330300E-01  mag=     6.5351
Cr1F6       1 F= -.46412929E+02 E0= -.46412929E+02  d E =-.135726E-17
Cr2F6       1 F= -.71466095E+02 E0= -.71466095E+02  d E =-.655053E-20  mag=     6.0000
Cr4F10      1 F= -.12841006E+03 E0= -.12841006E+03  d E =-.933994E-39  mag=    13.9999
Ag1F1       1 F= -.26122686E+02 E0= -.26122084E+02  d E =-.120432E-02
Ag4F8       1 F= -.12247185E+03 E0= -.12246064E+03  d E =-.224289E-01  mag=     2.9581
Ag2F1       1 F= -.47460718E+02 E0= -.47460114E+02  d E =-.120843E-02
Nb4O10      1 F= -.19434357E+03 E0= -.19434357E+03  d E =-.700068E-46
O8Zr4       1 F= -.18201697E+03 E0= -.18201697E+03  d E =-.101539E-54
Zr6O2       1 F= -.15929884E+03 E0= -.15929232E+03  d E =-.130520E-01
H8O4        1 F= -.62948290E+02 E0= -.62948290E+02  d E =-.252771E-42
```

A binary D_m X_n with a formation energy ΔH from the pure elements allows at most Δμ(D) = (ΔH − n Δμ(X))/m.

| Binary | ΔH (eV for its formula) | Most Δμ of the dopant, O-rich (eV) | Most Δμ of the dopant, O-poor (eV) |
|---|---|---|---|
| CaO | −6.62 | −6.62 | −5.68 |
| SrO | −6.16 | −6.16 | −5.22 |
| SrO₂ | −6.63 | −6.63 | −4.73 |
| CeN | −3.62 | 8.44 | 6.10 |
| CrN₂ | −1.66 | 2.88 | 1.82 |
| CrN | −1.91 | 5.51 | 3.39 |
| Cr₂N | −1.56 | 13.27 | 9.03 |
| CrF₆ | −14.74 | −1.22 | −1.57 |
| CrF₃ | −12.63 | −1.74 | −2.45 |
| Cr₂F₅ | −20.86 | −1.20 | −2.05 |
| AgF | −2.23 | −1.19 | −2.18 |
| AgF₂ | −3.87 | −1.41 | −1.91 |
| Ag₂F | −2.53 | −0.45 | −2.43 |
| Nb₂O₅ | −19.72 | −9.86 | −7.49 |
| ZrO₂ | −11.62 | −11.62 | −9.73 |
| Zr₃O | −6.37 | −2.12 | −1.81 |
| H₂O | −3.24 | −1.62 | −1.15 |

The lowest limit counts, and the pure element's is 0.

| Dopant | Δμ, O-rich (eV) | Δμ, O-poor (eV) |
|---|---|---|
| Ca | −6.62, by CaO | −5.68, by CaO |
| Sr | −6.63, by SrO₂ | −5.22, by SrO |
| N | 0.00, by N | 0.00, by N |
| Nb | −9.86, by Nb₂O₅ | −7.49, by Nb₂O₅ |
| Zr | −11.62, by ZrO₂ | −9.73, by ZrO₂ |
| H | −1.62, by H₂O | −1.15, by H₂O |

### Choosing each dopant's site

Each was first relaxed on every distinct site, neutral, in the potential PET-OMat, which returned these energies in eV. A star marks a relaxation that hadn't ended. An element's distinct sites are numbered, and so are the voids between the atoms, the widest first.

| Dopant | Sites |
|---|---|
| Ca-on-Ce substitute | Ce1 −651.729 |
| Sr-on-Ag substitute | Ag1 −663.165 |
| N-on-O substitute | O1 −657.885; O2 −657.979; O3 −657.994; O4 −657.796; O5 −658.043; O6 −658.036; O7 −658.227; O8 −657.796 |
| F-on-O substitute | O1 −656.221; O2 −656.171; O3 −656.368; O4 −656.348; O5 −656.185; O6 −656.148; O7 −656.399; O8 −656.272 |
| Nb-on-Cr substitute | Cr1 −664.482; Cr2 −664.480 |
| Zr-on-Ce substitute | Ce1 −659.795 |
| H interstitial | void 1 −659.573*; void 2 −658.911*; void 3 −659.327*; void 4 −662.237; void 5 −662.258; void 6 −661.728; void 7 −662.238; void 8 −662.372 |

Together these 29 relaxations took 2 min of wall time on 60 CPU cores.

### The dopants, one by one

Each cell's orbitals, correction and error bar are found as for the native defects.

#### The Ca-on-Ce substitute, on site Ce1

##### Charge 0

VASP printed this energy after each step of the relaxation, in eV, and then these last iterations.

```
   1 F= -.11909645E+04 E0= -.11909645E+04  d E =-.436675E-05  mag=     6.0000
   1 F= -.11887247E+04 E0= -.11887247E+04  d E =-.118872E+04  mag=     6.0000
   2 F= -.11916612E+04 E0= -.11916612E+04  d E =-.119166E+04  mag=     6.0000
   3 F= -.11917416E+04 E0= -.11917416E+04  d E =-.119174E+04  mag=     6.0000
   4 F= -.11917236E+04 E0= -.11917236E+04  d E =-.119172E+04  mag=     6.0000
   5 F= -.11917517E+04 E0= -.11917517E+04  d E =-.119175E+04  mag=     6.0000
   6 F= -.11915531E+04 E0= -.11915531E+04  d E =-.119155E+04  mag=     6.0000
   7 F= -.11920114E+04 E0= -.11920114E+04  d E =-.119201E+04  mag=     6.0000
   8 F= -.11919252E+04 E0= -.11919252E+04  d E =-.119193E+04  mag=     6.0000
   9 F= -.11921082E+04 E0= -.11921082E+04  d E =-.119211E+04  mag=     6.0000
  10 F= -.11919004E+04 E0= -.11919004E+04  d E =-.119190E+04  mag=     6.0000
  11 F= -.11920797E+04 E0= -.11920797E+04  d E =-.119208E+04  mag=     6.0000
  12 F= -.11921386E+04 E0= -.11921386E+04  d E =-.119214E+04  mag=     6.0000
  13 F= -.11920622E+04 E0= -.11920622E+04  d E =-.119206E+04  mag=     6.0000
  14 F= -.11921390E+04 E0= -.11921390E+04  d E =-.119214E+04  mag=     6.0000
  15 F= -.11921056E+04 E0= -.11921056E+04  d E =-.119211E+04  mag=     6.0000
  16 F= -.11921424E+04 E0= -.11921423E+04  d E =-.119214E+04  mag=     6.0000
  17 F= -.11921257E+04 E0= -.11921257E+04  d E =-.119213E+04  mag=     6.0000
  18 F= -.11921386E+04 E0= -.11921386E+04  d E =-.119214E+04  mag=     6.0000
  19 F= -.11920923E+04 E0= -.11920923E+04  d E =-.119209E+04  mag=     6.0000
   1 F= -.11921431E+04 E0= -.11921431E+04  d E =-.101768E-05  mag=     6.0000

       N       E                     dE             d eps       ncg     rms          rms(c)
DAV:   1    -0.119214308256E+04   -0.11921E+04   -0.49093E-03  1185   0.188E-01    0.179E-01
DAV:   2    -0.119214312644E+04   -0.43875E-04   -0.69081E-04  1005   0.162E-01    0.170E-01
DAV:   3    -0.119214313936E+04   -0.12920E-04   -0.36540E-04   930   0.888E-02
   1 F= -.11921431E+04 E0= -.11921431E+04  d E =-.101768E-05  mag=     6.0000

  free  energy   TOTEN  =     -1192.14313936 eV
  energy  without entropy=    -1192.14313834  energy(sigma->0) =    -1192.14313885
```

It started from PET-OMat's structure, with the bonds round one or two ions bent to hold the extra charge, slightly shaken. In 21 steps F fell by 1.18 eV, E0 ended at −1192.1431 eV, and the largest force ended at 0.378 eV/Å. The cell's moment is 6.00 μB, against 8.00 without the defect. The relaxation and the second sampling of k took 79 min of wall time on 60 CPU cores.

Its atoms are O 1 to 64, Ca 65, Cr 66 to 81, Ag 82 to 89 and Ce 90 to 96. These are the relaxed atoms nearest to the defect, and any others that moved far, with the moments that VASP found in their spheres.

| Atom | From the defect (Å) | Offset x, y, z (Å) | Moved (Å) | Moment (μB) |
|---|---|---|---|---|
| Ca65 (the defect's) | 0.00 | 0.00 0.00 0.00 | 0.02 | 0.00 |
| O16 | 2.35 | 1.82 0.12 −1.48 | 0.06 | −0.01 |
| O7 | 2.37 | 0.78 −1.70 1.45 | 0.03 | −0.01 |
| O5 | 2.42 | −1.11 0.68 2.04 | 0.08 | −0.03 |
| O52 | 2.47 | 0.62 2.38 −0.19 | 0.04 | −0.01 |
| O12 | 2.49 | 0.09 −2.19 −1.18 | 0.04 | 0.00 |
| O11 | 2.51 | −1.29 −0.18 −2.15 | 0.06 | 0.00 |
| O9 | 2.59 | −2.14 −1.27 0.69 | 0.04 | −0.01 |
| O17 | 2.70 | 1.97 0.75 1.69 | 0.09 | −0.02 |
| O13 | 2.84 | −2.08 1.82 −0.64 | 0.13 | 0.00 |
| Cr68 | 3.14 | −2.49 −0.22 1.90 | 0.07 | 0.02 |
| Cr66 | 3.28 | −2.51 0.91 −1.91 | 0.03 | 0.01 |
| Cr79 | 3.72 | 0.38 3.40 −1.45 | 0.03 | 0.01 |
| Cr70 | 3.79 | 3.19 0.87 −1.84 | 0.04 | 0.01 |

VASP's levels round the last filled one were these, in eV.

```
 spin component 1
 k-point     1 :       0.2300   -0.2300   -0.2920
  band No.  band energies     occupation
    393       3.1293      1.00000
    394       3.1779      1.00000
    395       3.1980      1.00000
    396       3.2060      1.00000
    397       3.2188      1.00000
    398       3.3037      0.99999
    399       3.4258      0.00001
    400       4.9054      0.00000
    401       4.9721      0.00000
    402       5.0074      0.00000
    403       5.0302      0.00000
    404       5.0505      0.00000
 spin component 2
 k-point     1 :       0.2300   -0.2300   -0.2920
  band No.  band energies     occupation
    387       3.0336      1.00000
    388       3.0670      1.00000
    389       3.0780      1.00000
    390       3.0910      1.00000
    391       3.1692      1.00000
    392       3.2823      1.00000
    393       4.9237      0.00000
    394       4.9804      0.00000
    395       5.0198      0.00000
    396       5.0446      0.00000
    397       5.0620      0.00000
    398       5.1085      0.00000
```

The mean potential at the atoms differs from the perfect cell's so that +0.162 eV is added to each, and the perfect cell's highest filled level, 3.570 eV, is taken away. The shares are from VASP's projections on the atoms.

| Spin | Band | Level (eV) | Filling | Atoms spanned | Largest shares |
|---|---|---|---|---|---|
| up | 398 | −0.10 | 1.00 | 19.9 | Ag89 11%, Ag87 9%, Ag83 8% |
| up | 399 | 0.02 | 0.00 | 23 | Ag87 9%, Ag89 8%, Ag83 8% |
| down | 392 | −0.13 | 1.00 | 23.6 | Ag89 8%, Ag85 8%, Ag88 8% |
| down | 393 | 1.52 | 0.00 | 13 | Cr78 15%, Cr71 14%, Cr80 9% |

The orbital that holds the hole, or part of it, spans 23 atoms and lies near the valence band's edge, so the hole has gone to the band. From this start the defect doesn't localise that carrier, so this isn't counted as a charge state of its own. The carrier is taken as free, which leaves out any weaker binding.

##### Charge −1

VASP printed this energy after each step of the relaxation, in eV, and then these last iterations.

```
   1 F= -.11884185E+04 E0= -.11884185E+04  d E =-.562101E-21  mag=     7.0000
   1 F= -.11870859E+04 E0= -.11870859E+04  d E =-.118709E+04  mag=     7.0000
   2 F= -.11886306E+04 E0= -.11886306E+04  d E =-.118863E+04  mag=     7.0000
   3 F= -.11882259E+04 E0= -.11882259E+04  d E =-.118823E+04  mag=     7.0000
   4 F= -.11886875E+04 E0= -.11886875E+04  d E =-.118869E+04  mag=     7.0000
   5 F= -.11885001E+04 E0= -.11885001E+04  d E =-.118850E+04  mag=     7.0000
   6 F= -.11887222E+04 E0= -.11887222E+04  d E =-.118872E+04  mag=     7.0000
   7 F= -.11885126E+04 E0= -.11885126E+04  d E =-.118851E+04  mag=     7.0000
   8 F= -.11887391E+04 E0= -.11887391E+04  d E =-.118874E+04  mag=     7.0000
   9 F= -.11886871E+04 E0= -.11886871E+04  d E =-.118869E+04  mag=     7.0000
  10 F= -.11887468E+04 E0= -.11887468E+04  d E =-.118875E+04  mag=     7.0000
  11 F= -.11886935E+04 E0= -.11886935E+04  d E =-.118869E+04  mag=     7.0000
  12 F= -.11887459E+04 E0= -.11887459E+04  d E =-.118875E+04  mag=     7.0000
  13 F= -.11887304E+04 E0= -.11887304E+04  d E =-.118873E+04  mag=     7.0000
  14 F= -.11887375E+04 E0= -.11887375E+04  d E =-.118874E+04  mag=     7.0000
  15 F= -.11886732E+04 E0= -.11886732E+04  d E =-.118867E+04  mag=     7.0000
  16 F= -.11887333E+04 E0= -.11887333E+04  d E =-.118873E+04  mag=     7.0000
  17 F= -.11887209E+04 E0= -.11887209E+04  d E =-.118872E+04  mag=     7.0000
   1 F= -.11887236E+04 E0= -.11887236E+04  d E =-.968114E-27  mag=     7.0000
   1 F= -.11887532E+04 E0= -.11887532E+04  d E =-.280930E-27  mag=     7.0000

       N       E                     dE             d eps       ncg     rms          rms(c)
DAV:   1    -0.118875308527E+04   -0.11888E+04   -0.22947E-03  1095   0.179E-01    0.304E-02
DAV:   2    -0.118875313864E+04   -0.53371E-04   -0.53855E-04  1005   0.139E-01    0.261E-02
DAV:   3    -0.118875316891E+04   -0.30270E-04   -0.29778E-04   975   0.826E-02
   1 F= -.11887532E+04 E0= -.11887532E+04  d E =-.280930E-27  mag=     7.0000

  free  energy   TOTEN  =     -1188.75316891 eV
  energy  without entropy=    -1188.75316891  energy(sigma->0) =    -1188.75316891
```

At this charge every ion could keep its nominal one. It started from the perfect crystal's positions, slightly shaken. In 20 steps F fell by 0.33 eV, E0 ended at −1188.7532 eV, and the largest force ended at 0.188 eV/Å. The optimiser still expected 0.33 eV from the forces, but its steps no longer bore that out: the lowest energy so far fell by only 0.006 eV over the last eight. That is taken as what is left in the error bar, and the energy is an upper bound. The cell's moment is 7.00 μB, against 8.00 without the defect. The relaxation and the second sampling of k took 102 min of wall time on 60 CPU cores.

Its atoms are O 1 to 64, Ca 65, Cr 66 to 81, Ag 82 to 89 and Ce 90 to 96. These are the relaxed atoms nearest to the defect, and any others that moved far, with the moments that VASP found in their spheres.

| Atom | From the defect (Å) | Offset x, y, z (Å) | Moved (Å) | Moment (μB) |
|---|---|---|---|---|
| Ca65 (the defect's) | 0.00 | 0.00 0.00 0.00 | 0.03 | 0.00 |
| O16 | 2.35 | 1.81 0.13 −1.49 | 0.08 | 0.00 |
| O7 | 2.36 | 0.78 −1.71 1.44 | 0.03 | 0.00 |
| O5 | 2.42 | −1.13 0.69 2.02 | 0.06 | 0.00 |
| O52 | 2.47 | 0.59 2.39 −0.21 | 0.06 | 0.00 |
| O12 | 2.49 | 0.09 −2.19 −1.18 | 0.05 | 0.00 |
| O11 | 2.52 | −1.28 −0.17 −2.16 | 0.06 | 0.00 |
| O9 | 2.58 | −2.15 −1.26 0.66 | 0.04 | 0.00 |
| O17 | 2.66 | 1.94 0.75 1.66 | 0.06 | 0.00 |
| O13 | 2.83 | −2.08 1.80 −0.63 | 0.11 | 0.00 |
| Cr68 | 3.13 | −2.50 −0.22 1.88 | 0.07 | 0.00 |
| Cr66 | 3.29 | −2.51 0.91 −1.92 | 0.03 | 0.00 |
| Cr79 | 3.73 | 0.38 3.41 −1.47 | 0.03 | 0.00 |
| Cr70 | 3.78 | 3.19 0.88 −1.83 | 0.06 | 0.00 |

VASP's levels round the last filled one were these, in eV.

```
 spin component 1
 k-point     1 :       0.2300   -0.2300   -0.2920
  band No.  band energies     occupation
    394       3.1937      1.00000
    395       3.2131      1.00000
    396       3.2189      1.00000
    397       3.2246      1.00000
    398       3.3083      1.00000
    399       3.4241      1.00000
    400       4.9010      0.00000
    401       4.9716      0.00000
    402       5.0101      0.00000
    403       5.0393      0.00000
    404       5.0474      0.00000
    405       5.1018      0.00000
 spin component 2
 k-point     1 :       0.2300   -0.2300   -0.2920
  band No.  band energies     occupation
    387       3.1896      1.00000
    388       3.2101      1.00000
    389       3.2132      1.00000
    390       3.2234      1.00000
    391       3.3040      1.00000
    392       3.4166      1.00000
    393       4.9143      0.00000
    394       4.9785      0.00000
    395       5.0175      0.00000
    396       5.0494      0.00000
    397       5.0572      0.00000
    398       5.1100      0.00000
```

The mean potential at the atoms differs from the perfect cell's so that +0.127 eV is added to each, and the perfect cell's highest filled level, 3.570 eV, is taken away. The shares are from VASP's projections on the atoms.

| Spin | Band | Level (eV) | Filling | Atoms spanned | Largest shares |
|---|---|---|---|---|---|
| up | 399 | −0.02 | 1.00 | 21.9 | Ag87 10%, Ag89 7%, Ag85 7% |
| up | 400 | 1.46 | 0.00 | 11.7 | Cr71 18%, Cr78 14%, Cr74 12% |
| down | 392 | −0.03 | 1.00 | 21.2 | Ag87 11%, Ag83 7%, Ag85 7% |
| down | 393 | 1.47 | 0.00 | 11.4 | Cr71 19%, Cr78 14%, Cr74 12% |

VASP's potentials at the atoms were these, in eV.

```
       1 -74.8253       2 -75.1138       3 -75.0443       4 -75.2181       5 -75.0038
       6 -75.3157       7 -74.9898       8 -75.1467       9 -74.9984      10 -75.2819
      11 -74.9239      12 -75.1684      13 -75.2261      14 -75.3932      15 -75.2955
      16 -75.0588      17 -74.9695      18 -75.1048      19 -75.1105      20 -75.3489
      21 -75.1812      22 -75.3372      23 -75.0887      24 -75.1505      25 -75.0996
      26 -75.2854      27 -75.0770      28 -75.3054      29 -75.2925      30 -75.5243
      31 -75.1390      32 -74.9729      33 -75.1187      34 -74.9491      35 -75.3569
      36 -75.2852      37 -75.3421      38 -75.1989      39 -75.1404      40 -74.8552
      41 -75.2868      42 -75.1385      43 -75.2934      44 -75.2321      45 -75.5199
      46 -75.4635      47 -75.0390      48 -75.2517      49 -75.1112      50 -75.0549
      51 -75.3192      52 -75.1114      53 -75.3562      54 -75.2750      55 -75.1297
      56 -74.9960      57 -75.3063      58 -75.2299      59 -75.2676      60 -75.0694
      61 -75.5153      62 -75.2858      63 -75.2148      64 -75.2738      65 -47.7694
      66-159.8000      67-159.9669      68-159.6267      69-159.8709      70-159.8690
      71-160.0893      72-159.7147      73-159.8649      74-160.0776      75-160.0206
      76-159.8809      77-159.7401      78-160.0602      79-159.8700      80-159.8854
      81-159.8211      82 -77.8081      83 -77.8077      84 -77.8105      85 -77.8275
      86 -77.7985      87 -77.7793      88 -77.8008      89 -77.8333      90 -84.2106
      91 -84.1156      92 -84.2249      93 -84.2557      94 -84.1564      95 -84.2372
      96 -84.1479
```

The point-charge model gives +0.177 eV for the images. Beyond 5.58 Å the 44 far atoms' potentials differ from the model's by +0.138 V, with a scatter of 0.021 V. So E_corr = 0.177 − (−1)(0.138) = +0.315 eV.

E_defect − E_perfect = −1188.7532 − (−1218.6029) = 29.850 eV.

With the second sampling of k the same atoms gave this.

```
   1 F= -.11887161E+04 E0= -.11887161E+04  d E =-.490138E-12  mag=     7.0000
```

There the difference is −1188.7161 − (−1218.6366) = 29.921 eV. The error bar is √(0.071² + 0.021² + 0.006²), which is rounded to 0.08 eV.

Against the pure elements, with E_F = 0, E_f = 29.850 + (0.315) + (−28.738) − (−6.749) + (−1)(3.605) = 4.57 ± 0.08 eV. It becomes 4.57 + (−12.06) − (−6.62) = −0.86 eV when O-rich and 4.57 + (−9.72) − (−5.68) = 0.53 eV when O-poor.

##### Its transition levels

Only charge −1 counts as a state of its own, so no level is found.

#### The Sr-on-Ag substitute, on site Ag1

##### Charge +1

VASP printed this energy after each step of the relaxation, in eV, and then these last iterations.

```
   1 F= -.12230638E+04 E0= -.12230638E+04  d E =-.181776E-34  mag=     8.0000
   1 F= -.12222598E+04 E0= -.12222598E+04  d E =-.122226E+04  mag=     8.0000
   2 F= -.12234639E+04 E0= -.12234639E+04  d E =-.122346E+04  mag=     8.0000
   3 F= -.12231571E+04 E0= -.12231571E+04  d E =-.122316E+04  mag=     8.0000
   4 F= -.12236515E+04 E0= -.12236515E+04  d E =-.122365E+04  mag=     8.0000
   5 F= -.12232757E+04 E0= -.12232757E+04  d E =-.122328E+04  mag=     8.0000
   6 F= -.12236898E+04 E0= -.12236898E+04  d E =-.122369E+04  mag=     8.0000
   7 F= -.12234771E+04 E0= -.12234771E+04  d E =-.122348E+04  mag=     8.0000
   8 F= -.12236870E+04 E0= -.12236870E+04  d E =-.122369E+04  mag=     8.0000
   9 F= -.12235189E+04 E0= -.12235189E+04  d E =-.122352E+04  mag=     8.0000
  10 F= -.12237008E+04 E0= -.12237008E+04  d E =-.122370E+04  mag=     8.0000
  11 F= -.12235748E+04 E0= -.12235748E+04  d E =-.122357E+04  mag=     8.0000
  12 F= -.12236945E+04 E0= -.12236945E+04  d E =-.122369E+04  mag=     8.0000
  13 F= -.12236777E+04 E0= -.12236777E+04  d E =-.122368E+04  mag=     8.0000
  14 F= -.12236780E+04 E0= -.12236780E+04  d E =-.122368E+04  mag=     8.0000
  15 F= -.12236817E+04 E0= -.12236817E+04  d E =-.122368E+04  mag=     8.0000
  16 F= -.12236186E+04 E0= -.12236186E+04  d E =-.122362E+04  mag=     8.0000
  17 F= -.12237180E+04 E0= -.12237180E+04  d E =-.122372E+04  mag=     8.0000
  18 F= -.12236665E+04 E0= -.12236665E+04  d E =-.122367E+04  mag=     8.0000
  19 F= -.12237303E+04 E0= -.12237303E+04  d E =-.122373E+04  mag=     8.0000
  20 F= -.12236991E+04 E0= -.12236991E+04  d E =-.122370E+04  mag=     8.0000
  21 F= -.12237334E+04 E0= -.12237334E+04  d E =-.122373E+04  mag=     8.0000
  22 F= -.12237192E+04 E0= -.12237192E+04  d E =-.122372E+04  mag=     8.0000
  23 F= -.12237264E+04 E0= -.12237264E+04  d E =-.122373E+04  mag=     8.0000
  24 F= -.12237000E+04 E0= -.12237000E+04  d E =-.122370E+04  mag=     8.0000
  25 F= -.12237287E+04 E0= -.12237287E+04  d E =-.122373E+04  mag=     8.0000
  26 F= -.12237081E+04 E0= -.12237081E+04  d E =-.122371E+04  mag=     8.0000
   1 F= -.12237334E+04 E0= -.12237334E+04  d E =-.710530E-33  mag=     8.0000

       N       E                     dE             d eps       ncg     rms          rms(c)
DAV:   1    -0.122373329978E+04   -0.12237E+04   -0.19664E-03  1140   0.137E-01    0.290E-02
DAV:   2    -0.122373333985E+04   -0.40074E-04   -0.40176E-04  1005   0.115E-01    0.251E-02
DAV:   3    -0.122373336327E+04   -0.23412E-04   -0.22690E-04   975   0.672E-02
   1 F= -.12237334E+04 E0= -.12237334E+04  d E =-.710530E-33  mag=     8.0000

  free  energy   TOTEN  =     -1223.73336327 eV
  energy  without entropy=    -1223.73336327  energy(sigma->0) =    -1223.73336327
```

At this charge every ion could keep its nominal one. It started from the perfect crystal's positions, slightly shaken. In 28 steps F fell by 0.67 eV, E0 ended at −1223.7334 eV, and the largest force ended at 0.381 eV/Å. The cell's moment is 8.00 μB, against 8.00 without the defect. The relaxation and the second sampling of k took 58 min of wall time on 60 CPU cores.

Its atoms are O 1 to 64, Cr 65 to 80, Sr 81, Ag 82 to 88 and Ce 89 to 96. These are the relaxed atoms nearest to the defect, and any others that moved far, with the moments that VASP found in their spheres.

| Atom | From the defect (Å) | Offset x, y, z (Å) | Moved (Å) | Moment (μB) |
|---|---|---|---|---|
| Sr81 (the defect's) | 0.00 | 0.00 0.00 0.00 | 0.18 | 0.00 |
| O38 | 2.46 | 1.54 0.03 1.92 | 0.12 | 0.00 |
| O20 | 2.49 | −2.07 −0.84 −1.09 | 0.22 | 0.00 |
| O9 | 2.50 | 0.21 2.48 −0.25 | 0.22 | 0.00 |
| O61 | 2.50 | 1.26 −1.56 −1.49 | 0.07 | 0.00 |
| O49 | 2.60 | −0.60 −2.45 0.63 | 0.08 | 0.00 |
| O50 | 2.69 | −1.52 −0.01 2.22 | 0.08 | 0.00 |
| O15 | 2.74 | −0.68 0.85 −2.51 | 0.25 | 0.00 |
| O23 | 3.09 | −2.51 1.75 0.45 | 0.14 | 0.00 |
| Cr70 | 3.24 | −2.18 0.18 −2.39 | 0.08 | 0.01 |
| O12 | 3.36 | 2.37 1.27 −2.01 | 0.09 | −0.01 |
| O40 | 3.42 | −0.36 2.43 2.38 | 0.14 | 0.00 |
| O53 | 3.45 | 2.07 −2.49 1.18 | 0.05 | 0.00 |
| Cr80 | 3.51 | −2.82 0.97 1.85 | 0.09 | 0.00 |

VASP's levels round the last filled one were these, in eV.

```
 spin component 1
 k-point     1 :       0.2300   -0.2300   -0.2920
  band No.  band energies     occupation
    394       3.3335      1.00000
    395       3.3730      1.00000
    396       3.3929      1.00000
    397       3.4106      1.00000
    398       3.4770      1.00000
    399       3.5693      1.00000
    400       5.0745      0.00000
    401       5.1059      0.00000
    402       5.1346      0.00000
    403       5.1515      0.00000
    404       5.1898      0.00000
    405       5.2220      0.00000
 spin component 2
 k-point     1 :       0.2300   -0.2300   -0.2920
  band No.  band energies     occupation
    386       3.3315      1.00000
    387       3.3693      1.00000
    388       3.3878      1.00000
    389       3.4091      1.00000
    390       3.4739      1.00000
    391       3.5637      1.00000
    392       5.0855      0.00000
    393       5.1178      0.00000
    394       5.1419      0.00000
    395       5.1589      0.00000
    396       5.1986      0.00000
    397       5.2323      0.00000
```

The mean potential at the atoms differs from the perfect cell's so that 0.000 eV is added to each, and the perfect cell's highest filled level, 3.570 eV, is taken away. The shares are from VASP's projections on the atoms.

| Spin | Band | Level (eV) | Filling | Atoms spanned | Largest shares |
|---|---|---|---|---|---|
| up | 399 | 0.00 | 1.00 | 17.8 | Ag85 12%, Ag87 9%, Ag88 9% |
| up | 400 | 1.50 | 0.00 | 7.6 | Cr77 26%, Cr70 24%, Cr76 4% |
| down | 391 | −0.01 | 1.00 | 17.9 | Ag85 11%, Ag87 10%, Ag83 9% |
| down | 392 | 1.52 | 0.00 | 7.5 | Cr77 26%, Cr70 24%, Cr76 4% |

VASP's potentials at the atoms were these, in eV.

```
       1 -75.0085       2 -74.8828       3 -75.0260       4 -75.0794       5 -75.2406
       6 -75.0902       7 -75.0630       8 -74.9029       9 -75.0781      10 -75.0394
      11 -74.9795      12 -74.9895      13 -75.2069      14 -75.2268      15 -75.2126
      16 -74.9788      17 -74.8852      18 -74.8399      19 -75.0131      20 -75.1818
      21 -75.1236      22 -75.0873      23 -75.0086      24 -74.9703      25 -75.0691
      26 -75.0313      27 -75.0042      28 -75.2248      29 -75.2249      30 -75.5252
      31 -75.0127      32 -74.9801      33 -74.8504      34 -75.0196      35 -75.0793
      36 -75.1283      37 -75.0757      38 -75.0548      39 -74.8780      40 -75.0309
      41 -75.0306      42 -75.1880      43 -75.0075      44 -75.0831      45 -75.2620
      46 -75.3198      47 -75.0068      48 -75.1414      49 -74.8478      50 -74.9092
      51 -75.2163      52 -75.0884      53 -75.2426      54 -75.1632      55 -74.8756
      56 -74.9247      57 -75.1374      58 -75.1128      59 -75.1577      60 -75.0239
      61 -75.2549      62 -75.2308      63 -75.0472      64 -74.9864      65-159.8071
      66-159.8147      67-159.7831      68-159.6388      69-159.7931      70-160.0434
      71-159.6564      72-159.6281      73-159.8079      74-159.8653      75-159.6351
      76-159.8122      77-159.9804      78-159.8041      79-159.7615      80-159.7478
      81 -39.7454      82 -77.5589      83 -77.6149      84 -77.5978      85 -77.5804
      86 -77.7282      87 -77.6099      88 -77.5823      89 -83.9499      90 -84.0473
      91 -84.0263      92 -83.9310      93 -83.9346      94 -83.9650      95 -83.9886
      96 -83.9719
```

The point-charge model gives +0.177 eV for the images. Beyond 5.58 Å the 44 far atoms' potentials differ from the model's by +0.025 V, with a scatter of 0.050 V. So E_corr = 0.177 − (+1)(0.025) = +0.152 eV.

E_defect − E_perfect = −1223.7334 − (−1218.6029) = −5.130 eV.

With the second sampling of k the same atoms gave this.

```
   1 F= -.12237384E+04 E0= -.12237384E+04  d E =-.313412E-46  mag=     8.0000
```

There the difference is −1223.7384 − (−1218.6366) = −5.102 eV. The error bar is √(0.029² + 0.050² + 0.006²), which is rounded to 0.06 eV.

Against the pure elements, with E_F = 0, E_f = −5.130 + (0.152) + (−21.035) − (−14.833) + (+1)(3.605) = −7.58 ± 0.06 eV. It becomes −7.58 + (−1.04) − (−6.63) = −1.99 eV when O-rich and −7.58 + (−0.05) − (−5.22) = −2.41 eV when O-poor.

##### Charge 0

VASP printed this energy after each step of the relaxation, in eV, and then these last iterations.

```
   1 F= -.12176157E+04 E0= -.12176113E+04  d E =-.878126E-02  mag=     7.0000
   1 F= -.12176477E+04 E0= -.12176450E+04  d E =-.121765E+04  mag=     7.0000
   2 F= -.12172834E+04 E0= -.12172834E+04  d E =-.121728E+04  mag=     7.0000
   3 F= -.12183146E+04 E0= -.12183121E+04  d E =-.121831E+04  mag=     7.0000
   4 F= -.12182130E+04 E0= -.12182130E+04  d E =-.121821E+04  mag=     7.0000
   5 F= -.12185388E+04 E0= -.12185376E+04  d E =-.121854E+04  mag=     7.0000
   6 F= -.12183817E+04 E0= -.12183817E+04  d E =-.121838E+04  mag=     7.0000
   7 F= -.12186353E+04 E0= -.12186351E+04  d E =-.121864E+04  mag=     7.0002
   8 F= -.12183883E+04 E0= -.12183882E+04  d E =-.121839E+04  mag=     7.0000
   9 F= -.12186485E+04 E0= -.12186484E+04  d E =-.121865E+04  mag=     7.0004
  10 F= -.12185724E+04 E0= -.12185724E+04  d E =-.121857E+04  mag=     7.0000
  11 F= -.12186518E+04 E0= -.12186518E+04  d E =-.121865E+04  mag=     7.0000
  12 F= -.12186191E+04 E0= -.12186191E+04  d E =-.121862E+04  mag=     7.0000
  13 F= -.12186771E+04 E0= -.12186770E+04  d E =-.121868E+04  mag=     7.0004
  14 F= -.12186814E+04 E0= -.12186814E+04  d E =-.121868E+04  mag=     7.0000
  15 F= -.12186574E+04 E0= -.12186574E+04  d E =-.121866E+04  mag=     7.0000
  16 F= -.12186935E+04 E0= -.12186935E+04  d E =-.121869E+04  mag=     7.0000
  17 F= -.12186836E+04 E0= -.12186835E+04  d E =-.121868E+04  mag=     7.0000
  18 F= -.12184468E+04 E0= -.12184461E+04  d E =-.121845E+04  mag=     7.0097
  19 F= -.12186766E+04 E0= -.12186765E+04  d E =-.121868E+04  mag=     7.0001
  20 F= -.12186314E+04 E0= -.12186313E+04  d E =-.121863E+04  mag=     7.0003
  21 F= -.12186820E+04 E0= -.12186819E+04  d E =-.121868E+04  mag=     7.0001
  22 F= -.12186634E+04 E0= -.12186634E+04  d E =-.121866E+04  mag=     7.0000
  23 F= -.12186815E+04 E0= -.12186815E+04  d E =-.121868E+04  mag=     7.0000
   1 F= -.12186847E+04 E0= -.12186847E+04  d E =-.487570E-04  mag=     7.0000

       N       E                     dE             d eps       ncg     rms          rms(c)
DAV:   1    -0.121868476005E+04   -0.12187E+04   -0.44290E-03  1095   0.295E-01    0.817E-01
DAV:   2    -0.121868471433E+04    0.45725E-04   -0.82701E-04  1035   0.109E-01    0.642E-01
DAV:   3    -0.121868469239E+04    0.21938E-04   -0.32216E-04   975   0.846E-02
   1 F= -.12186847E+04 E0= -.12186847E+04  d E =-.487570E-04  mag=     7.0000

  free  energy   TOTEN  =     -1218.68469239 eV
  energy  without entropy=    -1218.68464363  energy(sigma->0) =    -1218.68466801
```

It has 1 electron more than the nominal charges would give. It started from PET-OMat's structure, with the bonds round one or two ions bent to hold the extra charge, slightly shaken. In 25 steps F fell by 1.07 eV, E0 ended at −1218.6847 eV, and the largest force ended at 0.338 eV/Å. The cell's moment is 7.00 μB, against 8.00 without the defect. The relaxation and the second sampling of k took 143 min of wall time on 60 CPU cores.

Its atoms are O 1 to 64, Cr 65 to 80, Sr 81, Ag 82 to 88 and Ce 89 to 96. These are the relaxed atoms nearest to the defect, and any others that moved far, with the moments that VASP found in their spheres.

| Atom | From the defect (Å) | Offset x, y, z (Å) | Moved (Å) | Moment (μB) |
|---|---|---|---|---|
| Sr81 (the defect's) | 0.00 | 0.00 0.00 0.00 | 0.20 | 0.00 |
| O61 | 2.45 | 1.23 −1.55 −1.45 | 0.09 | 0.00 |
| O38 | 2.46 | 1.50 0.07 1.95 | 0.11 | 0.00 |
| O20 | 2.47 | −2.10 −0.80 −1.02 | 0.22 | 0.00 |
| O9 | 2.49 | 0.19 2.48 −0.18 | 0.19 | 0.00 |
| O49 | 2.62 | −0.65 −2.44 0.71 | 0.04 | 0.00 |
| O15 | 2.70 | −0.69 0.88 −2.45 | 0.27 | 0.01 |
| O50 | 2.74 | −1.56 0.03 2.25 | 0.10 | 0.00 |
| O23 | 3.16 | −2.55 1.79 0.50 | 0.14 | 0.00 |
| Cr70 | 3.22 | −2.21 0.22 −2.33 | 0.07 | −0.38 |
| O12 | 3.33 | 2.34 1.32 −1.97 | 0.08 | 0.00 |
| O53 | 3.42 | 2.03 −2.47 1.23 | 0.05 | 0.00 |
| O40 | 3.51 | −0.41 2.48 2.45 | 0.11 | 0.00 |
| Cr80 | 3.58 | −2.87 0.99 1.90 | 0.08 | 0.00 |
| Cr77 | 3.73 | 0.69 −2.36 −2.81 | 0.09 | −0.47 |

VASP's levels round the last filled one were these, in eV.

```
 spin component 1
 k-point     1 :       0.2300   -0.2300   -0.2920
  band No.  band energies     occupation
    394       3.3049      1.00000
    395       3.3401      1.00000
    396       3.3713      1.00000
    397       3.4071      1.00000
    398       3.4621      1.00000
    399       3.5669      1.00000
    400       5.0897      0.00001
    401       5.1540      0.00000
    402       5.1836      0.00000
    403       5.2037      0.00000
    404       5.2307      0.00000
    405       5.2685      0.00000
 spin component 2
 k-point     1 :       0.2300   -0.2300   -0.2920
  band No.  band energies     occupation
    387       3.3385      1.00000
    388       3.3675      1.00000
    389       3.4052      1.00000
    390       3.4556      1.00000
    391       3.5628      1.00000
    392       4.9836      0.99952
    393       5.0771      0.00047
    394       5.0997      0.00000
    395       5.1378      0.00000
    396       5.1719      0.00000
    397       5.1901      0.00000
    398       5.2264      0.00000
```

The mean potential at the atoms differs from the perfect cell's so that −0.041 eV is added to each, and the perfect cell's highest filled level, 3.570 eV, is taken away. The shares are from VASP's projections on the atoms.

| Spin | Band | Level (eV) | Filling | Atoms spanned | Largest shares |
|---|---|---|---|---|---|
| up | 399 | −0.04 | 1.00 | 10.8 | Ag86 26%, Ag87 9%, Ag83 7% |
| up | 400 | 1.48 | 0.00 | 13.1 | Cr69 16%, Cr78 14%, Cr80 10% |
| down | 392 | 1.37 | 1.00 | 5.6 | Cr77 33%, Cr70 25%, O59 3% |
| down | 393 | 1.47 | 0.00 | 17.4 | Cr70 12%, Cr65 12%, Cr78 8% |

E_defect − E_perfect = −1218.6847 − (−1218.6029) = −0.082 eV.

With the second sampling of k the same atoms gave this.

```
   1 F= -.12186299E+04 E0= -.12186299E+04  d E =-.574866E-04  mag=     7.0000
```

There the difference is −1218.6299 − (−1218.6366) = 0.007 eV. The error bar is √(0.088² + 0.015²), which is rounded to 0.09 eV.

Against the pure elements, with E_F = 0, E_f = −0.082 + (−21.035) − (−14.833) = −6.28 ± 0.09 eV. It becomes −6.28 + (−1.04) − (−6.63) = −0.70 eV when O-rich and −6.28 + (−0.05) − (−5.22) = −1.12 eV when O-poor.

##### Charge −1

VASP printed this energy after each step of the relaxation, in eV, and then these last iterations.

```
   1 F= -.12135737E+04 E0= -.12135694E+04  d E =-.845980E-02  mag=     2.0000
   1 F= -.12132824E+04 E0= -.12132804E+04  d E =-.121328E+04  mag=     2.0000
   2 F= -.12135842E+04 E0= -.12135814E+04  d E =-.121358E+04  mag=     2.0000
   3 F= -.12135342E+04 E0= -.12135318E+04  d E =-.121353E+04  mag=     2.0000
   4 F= -.12136103E+04 E0= -.12136077E+04  d E =-.121361E+04  mag=     2.0000
   5 F= -.12135750E+04 E0= -.12135724E+04  d E =-.121357E+04  mag=     2.0000
   6 F= -.12136153E+04 E0= -.12136127E+04  d E =-.121362E+04  mag=     2.0000
   7 F= -.12135937E+04 E0= -.12135914E+04  d E =-.121359E+04  mag=     2.0000
   8 F= -.12136283E+04 E0= -.12136258E+04  d E =-.121363E+04  mag=     2.0000
   9 F= -.12136020E+04 E0= -.12135999E+04  d E =-.121360E+04  mag=     2.0000
  10 F= -.12136366E+04 E0= -.12136343E+04  d E =-.121364E+04  mag=     2.0000
  11 F= -.12136022E+04 E0= -.12136000E+04  d E =-.121360E+04  mag=     2.0000
  12 F= -.12136290E+04 E0= -.12136270E+04  d E =-.121363E+04  mag=     2.0000
  13 F= -.12135930E+04 E0= -.12135917E+04  d E =-.121359E+04  mag=     2.0000
  14 F= -.12136375E+04 E0= -.12136359E+04  d E =-.121364E+04  mag=     2.0000
  15 F= -.12136221E+04 E0= -.12136204E+04  d E =-.121362E+04  mag=     2.0000
  16 F= -.12136106E+04 E0= -.12136095E+04  d E =-.121361E+04  mag=     2.0000
  17 F= -.12136016E+04 E0= -.12136002E+04  d E =-.121360E+04  mag=     2.0000
   1 F= -.12136339E+04 E0= -.12136322E+04  d E =-.339996E-02  mag=     2.0000

       N       E                     dE             d eps       ncg     rms          rms(c)
DAV:   1    -0.121363405331E+04   -0.12136E+04   -0.30884E-02  2370   0.322E-01    0.900E-01
DAV:   2    -0.121363395271E+04    0.10060E-03   -0.20744E-03  1050   0.190E-01    0.741E-01
DAV:   3    -0.121363386219E+04    0.90518E-04   -0.88907E-04  1020   0.137E-01
   1 F= -.12136339E+04 E0= -.12136322E+04  d E =-.339996E-02  mag=     2.0000

  free  energy   TOTEN  =     -1213.63386219 eV
  energy  without entropy=    -1213.63046223  energy(sigma->0) =    -1213.63216221
```

It started from the neutral state's atoms. In 19 steps F fell by 0.06 eV, E0 ended at −1213.6322 eV, and the largest force ended at 0.552 eV/Å. The cell's moment is 2.00 μB, against 8.00 without the defect. The relaxation and the second sampling of k took 78 min of wall time on 60 CPU cores.

Its atoms are O 1 to 64, Cr 65 to 80, Sr 81, Ag 82 to 88 and Ce 89 to 96. These are the relaxed atoms nearest to the defect, and any others that moved far, with the moments that VASP found in their spheres.

| Atom | From the defect (Å) | Offset x, y, z (Å) | Moved (Å) | Moment (μB) |
|---|---|---|---|---|
| Sr81 (the defect's) | 0.00 | 0.00 0.00 0.00 | 0.21 | 0.00 |
| O38 | 2.44 | 1.48 0.04 1.94 | 0.09 | 0.00 |
| O61 | 2.48 | 1.25 −1.60 −1.43 | 0.11 | 0.00 |
| O20 | 2.48 | −2.10 −0.85 −1.02 | 0.22 | 0.01 |
| O9 | 2.49 | 0.17 2.48 −0.19 | 0.21 | 0.00 |
| O49 | 2.63 | −0.62 −2.45 0.72 | 0.03 | 0.00 |
| O15 | 2.69 | −0.68 0.85 −2.46 | 0.27 | 0.00 |
| O50 | 2.76 | −1.57 0.00 2.27 | 0.08 | 0.01 |
| O23 | 3.15 | −2.56 1.76 0.52 | 0.12 | 0.00 |
| Cr70 | 3.24 | −2.22 0.18 −2.34 | 0.08 | −0.64 |
| O12 | 3.32 | 2.34 1.30 −1.97 | 0.08 | 0.00 |
| O53 | 3.48 | 2.05 −2.52 1.25 | 0.01 | 0.00 |
| O40 | 3.51 | −0.43 2.46 2.46 | 0.09 | 0.00 |
| O7 | 3.58 | 3.04 1.78 0.62 | 0.04 | 0.01 |

VASP's levels round the last filled one were these, in eV.

```
 spin component 1
 k-point     1 :       0.2300   -0.2300   -0.2920
  band No.  band energies     occupation
    392       3.2946      1.00000
    393       3.3364      1.00000
    394       3.3808      1.00000
    395       3.4133      1.00000
    396       3.4791      1.00000
    397       3.5724      1.00000
    398       5.1717      0.00000
    399       5.2158      0.00000
    400       5.2361      0.00000
    401       5.2782      0.00000
    402       5.3183      0.00000
    403       5.3330      0.00000
 spin component 2
 k-point     1 :       0.2300   -0.2300   -0.2920
  band No.  band energies     occupation
    390       3.3841      1.00000
    391       3.4125      1.00000
    392       3.4666      1.00000
    393       3.5671      1.00000
    394       4.9418      1.00000
    395       5.0045      0.93934
    396       5.0484      0.06061
    397       5.0818      0.00005
    398       5.1292      0.00000
    399       5.1536      0.00000
    400       5.1981      0.00000
    401       5.2310      0.00000
```

The mean potential at the atoms differs from the perfect cell's so that −0.083 eV is added to each, and the perfect cell's highest filled level, 3.570 eV, is taken away. The shares are from VASP's projections on the atoms.

| Spin | Band | Level (eV) | Filling | Atoms spanned | Largest shares |
|---|---|---|---|---|---|
| up | 397 | −0.08 | 1.00 | 14.6 | Ag86 18%, Ag87 13%, Ag84 8% |
| up | 398 | 1.52 | 0.00 | 11.2 | Cr73 22%, Cr66 15%, Cr80 6% |
| down | 394 | 1.29 | 1.00 | 6 | Cr70 30%, Cr77 26%, Cr76 4% |
| down | 395 | 1.35 | 0.94 | 15.8 | Cr70 15%, Cr65 12%, Cr76 10% |
| down | 396 | 1.39 | 0.06 | 18.6 | Cr77 14%, Cr80 9%, Cr69 8% |

The orbital that holds the electron, or part of it, spans 15.8 atoms and lies near the conduction band's edge, so the electron has gone to the band. From this start the defect doesn't localise that carrier, so this isn't counted as a charge state of its own. The carrier is taken as free, which leaves out any weaker binding.

##### Its transition levels

Its lowest states cross where E_F = (−6.28 − (−7.58))/1 = 1.29 eV, from +1 to 0.

#### The N-on-O substitute, on site O7

##### Charge +1

VASP printed this energy after each step of the relaxation, in eV, and then these last iterations.

```
   1 F= -.12208953E+04 E0= -.12208908E+04  d E =-.910327E-02  mag=     6.0000
   1 F= -.12207107E+04 E0= -.12207102E+04  d E =-.122071E+04  mag=     6.0000
   2 F= -.12209489E+04 E0= -.12209475E+04  d E =-.122095E+04  mag=     6.0000
   3 F= -.12208032E+04 E0= -.12208032E+04  d E =-.122080E+04  mag=     6.0000
   4 F= -.12209651E+04 E0= -.12209651E+04  d E =-.122097E+04  mag=     6.0000
   5 F= -.12208980E+04 E0= -.12208980E+04  d E =-.122090E+04  mag=     6.0000
   6 F= -.12210016E+04 E0= -.12210016E+04  d E =-.122100E+04  mag=     6.0000
   7 F= -.12209311E+04 E0= -.12209311E+04  d E =-.122093E+04  mag=     6.0000
   8 F= -.12210107E+04 E0= -.12210107E+04  d E =-.122101E+04  mag=     6.0000
   9 F= -.12209251E+04 E0= -.12209251E+04  d E =-.122093E+04  mag=     6.0000
  10 F= -.12210130E+04 E0= -.12210130E+04  d E =-.122101E+04  mag=     6.0000
  11 F= -.12209638E+04 E0= -.12209638E+04  d E =-.122096E+04  mag=     6.0000
  12 F= -.12210206E+04 E0= -.12210206E+04  d E =-.122102E+04  mag=     6.0000
  13 F= -.12209723E+04 E0= -.12209723E+04  d E =-.122097E+04  mag=     6.0000
  14 F= -.12210193E+04 E0= -.12210193E+04  d E =-.122102E+04  mag=     6.0000
  15 F= -.12209607E+04 E0= -.12209607E+04  d E =-.122096E+04  mag=     6.0000
  16 F= -.12210195E+04 E0= -.12210195E+04  d E =-.122102E+04  mag=     6.0000
  17 F= -.12209830E+04 E0= -.12209830E+04  d E =-.122098E+04  mag=     6.0000
  18 F= -.12210253E+04 E0= -.12210253E+04  d E =-.122103E+04  mag=     6.0000
  19 F= -.12210053E+04 E0= -.12210053E+04  d E =-.122101E+04  mag=     6.0000
   1 F= -.12210085E+04 E0= -.12210085E+04  d E =-.589837E-05  mag=     6.0000
   1 F= -.12210465E+04 E0= -.12210465E+04  d E =-.333006E-05  mag=     6.0000

       N       E                     dE             d eps       ncg     rms          rms(c)
DAV:   1    -0.122104652511E+04   -0.12210E+04   -0.86915E-03  1140   0.213E-01    0.307E-01
DAV:   2    -0.122104654115E+04   -0.16037E-04   -0.92917E-04   930   0.173E-01    0.292E-01
DAV:   3    -0.122104652956E+04    0.11591E-04   -0.48830E-04   930   0.107E-01
   1 F= -.12210465E+04 E0= -.12210465E+04  d E =-.333006E-05  mag=     6.0000

  free  energy   TOTEN  =     -1221.04652956 eV
  energy  without entropy=    -1221.04652623  energy(sigma->0) =    -1221.04652790
```

It started from the neutral state's atoms. In 22 steps F fell by 0.15 eV, E0 ended at −1221.0465 eV, and the largest force ended at 0.189 eV/Å. The optimiser still expected 0.22 eV from the forces, but its steps no longer bore that out: the lowest energy so far fell by only 0.026 eV over the last eight. That is taken as what is left in the error bar, and the energy is an upper bound. The cell's moment is 6.00 μB, against 8.00 without the defect. The relaxation and the second sampling of k took 67 min of wall time on 60 CPU cores.

Its atoms are N 1, O 2 to 64, Cr 65 to 80, Ag 81 to 88 and Ce 89 to 96. These are the relaxed atoms nearest to the defect, and any others that moved far, with the moments that VASP found in their spheres.

| Atom | From the defect (Å) | Offset x, y, z (Å) | Moved (Å) | Moment (μB) |
|---|---|---|---|---|
| N1 (the defect's) | 0.00 | 0.00 0.00 0.00 | 0.12 | −0.35 |
| Cr65 | 1.68 | −0.46 −0.92 −1.33 | 0.03 | 0.09 |
| Ag87 | 2.15 | −1.07 1.14 1.47 | 0.19 | −0.23 |
| O12 | 2.66 | 0.81 −2.00 −1.55 | 0.06 | −0.03 |
| O32 | 2.66 | −1.85 −1.66 −0.93 | 0.08 | −0.15 |
| O4 | 2.78 | −0.74 0.06 −2.67 | 0.08 | −0.06 |
| Ce89 | 2.79 | 2.05 −1.80 0.58 | 0.05 | 0.96 |
| O52 | 2.83 | 2.73 0.62 0.44 | 0.04 | −0.03 |
| O2 | 3.03 | −1.78 −1.10 2.19 | 0.05 | −0.03 |
| O62 | 3.03 | 1.96 0.78 −2.18 | 0.04 | −0.02 |
| O60 | 3.06 | 1.27 2.73 −0.59 | 0.03 | −0.01 |
| Cr78 | 3.07 | 2.47 1.61 −0.86 | 0.02 | 0.01 |
| O6 | 3.09 | 0.91 −1.15 2.72 | 0.07 | −0.01 |
| O36 | 3.15 | −3.06 0.65 0.41 | 0.06 | −0.03 |

VASP's levels round the last filled one were these, in eV.

```
 spin component 1
 k-point     1 :       0.2300   -0.2300   -0.2920
  band No.  band energies     occupation
    393       3.2804      1.00000
    394       3.3298      1.00000
    395       3.3634      1.00000
    396       3.3709      1.00000
    397       3.4189      1.00000
    398       3.4786      0.99997
    399       3.5926      0.00003
    400       3.6960      0.00000
    401       5.1087      0.00000
    402       5.1314      0.00000
    403       5.1553      0.00000
    404       5.1866      0.00000
 spin component 2
 k-point     1 :       0.2300   -0.2300   -0.2920
  band No.  band energies     occupation
    387       3.1765      1.00000
    388       3.2036      1.00000
    389       3.2599      1.00000
    390       3.2877      1.00000
    391       3.3329      1.00000
    392       3.4440      1.00000
    393       5.1240      0.00000
    394       5.1448      0.00000
    395       5.1626      0.00000
    396       5.1973      0.00000
    397       5.2266      0.00000
    398       5.2598      0.00000
```

The mean potential at the atoms differs from the perfect cell's so that +0.029 eV is added to each, and the perfect cell's highest filled level, 3.570 eV, is taken away. The shares are from VASP's projections on the atoms.

| Spin | Band | Level (eV) | Filling | Atoms spanned | Largest shares |
|---|---|---|---|---|---|
| up | 398 | −0.06 | 1.00 | 16.8 | Ag82 15%, Ag86 10%, Ag83 10% |
| up | 399 | 0.05 | 0.00 | 17.4 | Ag84 17%, Ag88 9%, Ag81 7% |
| up | 400 | 0.16 | 0.00 | 9 | Ag87 20%, N1 18%, O32 13% |
| down | 392 | −0.10 | 1.00 | 13.4 | Ag82 18%, Ag86 15%, Ag83 8% |
| down | 393 | 1.58 | 0.00 | 18 | Cr73 11%, Cr66 10%, Cr70 9% |

The orbital that holds the hole, or part of it, spans 17.4 atoms and lies near the valence band's edge, so the hole has gone to the band. From this start the defect doesn't localise that carrier, so this isn't counted as a charge state of its own. The carrier is taken as free, which leaves out any weaker binding.

##### Charge 0

VASP printed this energy after each step of the relaxation, in eV, and then these last iterations.

```
   1 F= -.12170804E+04 E0= -.12170804E+04  d E =-.258894E-18  mag=     9.0000
   1 F= -.12161107E+04 E0= -.12161107E+04  d E =-.121611E+04  mag=     9.0000
   2 F= -.12172880E+04 E0= -.12172880E+04  d E =-.121729E+04  mag=     9.0000
   3 F= -.12169355E+04 E0= -.12169355E+04  d E =-.121694E+04  mag=     9.0000
   4 F= -.12173375E+04 E0= -.12173375E+04  d E =-.121734E+04  mag=     9.0000
   5 F= -.12172033E+04 E0= -.12172033E+04  d E =-.121720E+04  mag=     9.0000
   6 F= -.12173846E+04 E0= -.12173846E+04  d E =-.121738E+04  mag=     9.0000
   7 F= -.12173755E+04 E0= -.12173755E+04  d E =-.121738E+04  mag=     9.0000
   8 F= -.12173852E+04 E0= -.12173852E+04  d E =-.121739E+04  mag=     9.0000
   9 F= -.12173200E+04 E0= -.12173200E+04  d E =-.121732E+04  mag=     9.0000
  10 F= -.12174171E+04 E0= -.12174171E+04  d E =-.121742E+04  mag=     9.0000
  11 F= -.12173271E+04 E0= -.12173271E+04  d E =-.121733E+04  mag=     9.0000
  12 F= -.12174332E+04 E0= -.12174332E+04  d E =-.121743E+04  mag=     9.0000
  13 F= -.12173911E+04 E0= -.12173911E+04  d E =-.121739E+04  mag=     9.0000
  14 F= -.12174383E+04 E0= -.12174383E+04  d E =-.121744E+04  mag=     9.0000
  15 F= -.12174065E+04 E0= -.12174065E+04  d E =-.121741E+04  mag=     9.0000
  16 F= -.12174368E+04 E0= -.12174368E+04  d E =-.121744E+04  mag=     9.0000
  17 F= -.12174166E+04 E0= -.12174166E+04  d E =-.121742E+04  mag=     9.0000
  18 F= -.12174469E+04 E0= -.12174468E+04  d E =-.121745E+04  mag=     9.0000
  19 F= -.12174317E+04 E0= -.12174317E+04  d E =-.121743E+04  mag=     9.0000
  20 F= -.12174396E+04 E0= -.12174396E+04  d E =-.121744E+04  mag=     9.0000
  21 F= -.12174297E+04 E0= -.12174297E+04  d E =-.121743E+04  mag=     9.0000
  22 F= -.12174455E+04 E0= -.12174455E+04  d E =-.121745E+04  mag=     9.0000
  23 F= -.12174203E+04 E0= -.12174203E+04  d E =-.121742E+04  mag=     9.0000
  24 F= -.12174460E+04 E0= -.12174460E+04  d E =-.121745E+04  mag=     9.0000
  25 F= -.12174250E+04 E0= -.12174250E+04  d E =-.121743E+04  mag=     9.0000
   1 F= -.12174593E+04 E0= -.12174593E+04  d E =-.180581E-05  mag=     9.0000
   1 F= -.12172911E+04 E0= -.12172911E+04  d E =-.102513E-05  mag=     9.0000
   1 F= -.12174670E+04 E0= -.12174670E+04  d E =-.770605E-06  mag=     9.0000
   1 F= -.12174663E+04 E0= -.12174663E+04  d E =-.166383E-06  mag=     9.0000
   1 F= -.12174797E+04 E0= -.12174797E+04  d E =-.643984E-06  mag=     9.0000
   1 F= -.12174680E+04 E0= -.12174680E+04  d E =-.895687E-05  mag=     9.0000
   1 F= -.12174840E+04 E0= -.12174840E+04  d E =-.369270E-05  mag=     9.0000
   1 F= -.12174354E+04 E0= -.12174354E+04  d E =-.856059E-07  mag=     9.0000
   1 F= -.12174896E+04 E0= -.12174896E+04  d E =-.134386E-05  mag=     9.0000
   1 F= -.12174853E+04 E0= -.12174853E+04  d E =-.707242E-06  mag=     9.0000
   1 F= -.12174878E+04 E0= -.12174878E+04  d E =-.894869E-05  mag=     9.0000
   1 F= -.12174404E+04 E0= -.12174403E+04  d E =-.160059E-03  mag=     9.0000
   1 F= -.12174919E+04 E0= -.12174919E+04  d E =-.442848E-04  mag=     9.0000
   1 F= -.12174916E+04 E0= -.12174916E+04  d E =-.634207E-05  mag=     9.0000
   1 F= -.12174843E+04 E0= -.12174843E+04  d E =-.464290E-06  mag=     9.0000
   1 F= -.12174912E+04 E0= -.12174912E+04  d E =-.551899E-06  mag=     9.0000

       N       E                     dE             d eps       ncg     rms          rms(c)
DAV:   1    -0.121749111675E+04   -0.12175E+04   -0.35965E-03  1125   0.205E-01    0.196E-01
DAV:   2    -0.121749115733E+04   -0.40581E-04   -0.72187E-04  1005   0.170E-01    0.183E-01
DAV:   3    -0.121749116931E+04   -0.11980E-04   -0.35374E-04   930   0.930E-02
   1 F= -.12174912E+04 E0= -.12174912E+04  d E =-.551899E-06  mag=     9.0000

  free  energy   TOTEN  =     -1217.49116931 eV
  energy  without entropy=    -1217.49116876  energy(sigma->0) =    -1217.49116903
```

It has 1 hole more than the nominal charges would give. It started from PET-OMat's structure, with the bonds round one or two ions bent to hold the extra charge, slightly shaken. In 42 steps F fell by 0.41 eV, E0 ended at −1217.4912 eV, and the largest force ended at 0.426 eV/Å. The cell's moment is 9.00 μB, against 8.00 without the defect. The relaxation and the second sampling of k took 233 min of wall time on 60 CPU cores.

Its atoms are N 1, O 2 to 64, Cr 65 to 80, Ag 81 to 88 and Ce 89 to 96. These are the relaxed atoms nearest to the defect, and any others that moved far, with the moments that VASP found in their spheres.

| Atom | From the defect (Å) | Offset x, y, z (Å) | Moved (Å) | Moment (μB) |
|---|---|---|---|---|
| N1 (the defect's) | 0.00 | 0.00 0.00 0.00 | 0.12 | 0.09 |
| Cr65 | 1.61 | −0.46 −0.86 −1.28 | 0.07 | −0.05 |
| Ag87 | 2.18 | −0.91 1.35 1.45 | 0.32 | 0.04 |
| O12 | 2.60 | 0.80 −1.98 −1.49 | 0.07 | 0.00 |
| O32 | 2.66 | −1.90 −1.60 −0.94 | 0.09 | 0.03 |
| Ce89 | 2.71 | 2.03 −1.69 0.61 | 0.10 | 0.98 |
| O4 | 2.73 | −0.71 0.18 −2.63 | 0.11 | 0.13 |
| O52 | 2.90 | 2.77 0.72 0.51 | 0.03 | 0.01 |
| O2 | 3.04 | −1.75 −1.00 2.28 | 0.04 | 0.00 |
| O62 | 3.08 | 2.04 0.90 −2.12 | 0.03 | 0.00 |
| O6 | 3.09 | 0.93 −1.03 2.76 | 0.04 | 0.00 |
| Cr78 | 3.14 | 2.51 1.71 −0.79 | 0.01 | 0.00 |
| O60 | 3.14 | 1.30 2.81 −0.51 | 0.02 | 0.00 |
| O36 | 3.17 | −3.05 0.73 0.47 | 0.06 | 0.00 |
| Ag84 | 4.54 | −2.41 −0.43 −3.82 | 0.14 | 0.28 |

VASP's levels round the last filled one were these, in eV.

```
 spin component 1
 k-point     1 :       0.2300   -0.2300   -0.2920
  band No.  band energies     occupation
    395       3.2697      1.00000
    396       3.2807      1.00000
    397       3.3109      1.00000
    398       3.3601      1.00000
    399       3.4219      1.00000
    400       3.4758      1.00000
    401       5.0650      0.00000
    402       5.1243      0.00000
    403       5.1604      0.00000
    404       5.1735      0.00000
    405       5.1941      0.00000
    406       5.2400      0.00000
 spin component 2
 k-point     1 :       0.2300   -0.2300   -0.2920
  band No.  band energies     occupation
    386       3.3125      1.00000
    387       3.3308      1.00000
    388       3.3388      1.00000
    389       3.3943      1.00000
    390       3.4654      1.00000
    391       3.5014      1.00000
    392       3.6274      0.00000
    393       5.0766      0.00000
    394       5.1280      0.00000
    395       5.1712      0.00000
    396       5.1844      0.00000
    397       5.2042      0.00000
```

The mean potential at the atoms differs from the perfect cell's so that +0.001 eV is added to each, and the perfect cell's highest filled level, 3.570 eV, is taken away. The shares are from VASP's projections on the atoms.

| Spin | Band | Level (eV) | Filling | Atoms spanned | Largest shares |
|---|---|---|---|---|---|
| up | 400 | −0.09 | 1.00 | 18.5 | Ag82 13%, Ag86 11%, Ag83 10% |
| up | 401 | 1.50 | 0.00 | 14.2 | Cr79 12%, Cr70 12%, Cr77 10% |
| down | 391 | −0.07 | 1.00 | 8.4 | Ag87 29%, N1 13%, O32 9% |
| down | 392 | 0.06 | 0.00 | 8.6 | Ag84 30%, O4 10%, Ag85 5% |

E_defect − E_perfect = −1217.4912 − (−1218.6029) = 1.112 eV.

With the second sampling of k the same atoms gave this.

```
   1 F= -.12174685E+04 E0= -.12174685E+04  d E =-.137608E-03  mag=     9.0000
```

There the difference is −1217.4685 − (−1218.6366) = 1.168 eV. The error bar is √(0.056² + 0.007²), which is rounded to 0.06 eV.

Against the pure elements, with E_F = 0, E_f = 1.112 + (−5.676) − (−8.919) = 4.35 ± 0.06 eV. It becomes 4.35 + (0.00) − (0.00) = 4.35 eV when O-rich and 4.35 + (−0.95) − (0.00) = 3.41 eV when O-poor.

##### Charge −1

VASP printed this energy after each step of the relaxation, in eV, and then these last iterations.

```
   1 F= -.12133606E+04 E0= -.12133606E+04  d E =-.953573E-84  mag=     6.0000
   1 F= -.12128326E+04 E0= -.12128326E+04  d E =-.121283E+04  mag=     6.0000
   2 F= -.12136558E+04 E0= -.12136558E+04  d E =-.121366E+04  mag=     6.0000
   3 F= -.12134617E+04 E0= -.12134617E+04  d E =-.121346E+04  mag=     6.0000
   4 F= -.12137967E+04 E0= -.12137967E+04  d E =-.121380E+04  mag=     6.0000
   5 F= -.12136218E+04 E0= -.12136218E+04  d E =-.121362E+04  mag=     6.0000
   6 F= -.12138363E+04 E0= -.12138363E+04  d E =-.121384E+04  mag=     6.0000
   7 F= -.12136477E+04 E0= -.12136477E+04  d E =-.121365E+04  mag=     6.0000
   8 F= -.12138535E+04 E0= -.12138535E+04  d E =-.121385E+04  mag=     6.0000
   9 F= -.12137690E+04 E0= -.12137690E+04  d E =-.121377E+04  mag=     6.0000
  10 F= -.12138497E+04 E0= -.12138497E+04  d E =-.121385E+04  mag=     6.0000
  11 F= -.12138207E+04 E0= -.12138207E+04  d E =-.121382E+04  mag=     6.0000
  12 F= -.12138550E+04 E0= -.12138550E+04  d E =-.121386E+04  mag=     6.0000
  13 F= -.12138425E+04 E0= -.12138425E+04  d E =-.121384E+04  mag=     6.0000
  14 F= -.12138483E+04 E0= -.12138483E+04  d E =-.121385E+04  mag=     6.0000
  15 F= -.12138299E+04 E0= -.12138299E+04  d E =-.121383E+04  mag=     6.0000
   1 F= -.12138334E+04 E0= -.12138334E+04  d E =-.124193E-96  mag=     6.0000
   1 F= -.12138599E+04 E0= -.12138599E+04  d E =-.133526E-94  mag=     6.0000

       N       E                     dE             d eps       ncg     rms          rms(c)
DAV:   1    -0.121385980208E+04   -0.12139E+04   -0.22394E-03  1245   0.180E-01    0.277E-02
DAV:   2    -0.121385985010E+04   -0.48029E-04   -0.47764E-04   990   0.125E-01    0.244E-02
DAV:   3    -0.121385987669E+04   -0.26590E-04   -0.26358E-04   945   0.785E-02
   1 F= -.12138599E+04 E0= -.12138599E+04  d E =-.133526E-94  mag=     6.0000

  free  energy   TOTEN  =     -1213.85987669 eV
  energy  without entropy=    -1213.85987669  energy(sigma->0) =    -1213.85987669
```

At this charge every ion could keep its nominal one. It started from the perfect crystal's positions, slightly shaken. In 18 steps F fell by 0.50 eV, E0 ended at −1213.8599 eV, and the largest force ended at 0.356 eV/Å. The optimiser still expected 0.22 eV from the forces, but its steps no longer bore that out: the lowest energy so far fell by only 0.006 eV over the last eight. That is taken as what is left in the error bar, and the energy is an upper bound. The cell's moment is 6.00 μB, against 8.00 without the defect. The relaxation and the second sampling of k took 118 min of wall time on 60 CPU cores.

Its atoms are N 1, O 2 to 64, Cr 65 to 80, Ag 81 to 88 and Ce 89 to 96. These are the relaxed atoms nearest to the defect, and any others that moved far, with the moments that VASP found in their spheres.

| Atom | From the defect (Å) | Offset x, y, z (Å) | Moved (Å) | Moment (μB) |
|---|---|---|---|---|
| N1 (the defect's) | 0.00 | 0.00 0.00 0.00 | 0.10 | −0.01 |
| Cr65 | 1.61 | −0.47 −0.82 −1.30 | 0.07 | 0.01 |
| Ag87 | 2.20 | −0.95 1.35 1.45 | 0.31 | 0.00 |
| O12 | 2.59 | 0.77 −1.96 −1.50 | 0.04 | −0.01 |
| Ce89 | 2.66 | 1.99 −1.67 0.57 | 0.13 | 0.98 |
| O32 | 2.66 | −1.94 −1.54 −0.97 | 0.12 | 0.00 |
| O4 | 2.74 | −0.67 0.21 −2.64 | 0.12 | 0.00 |
| O52 | 2.89 | 2.75 0.71 0.49 | 0.05 | 0.00 |
| O2 | 3.06 | −1.79 −0.99 2.28 | 0.04 | 0.00 |
| O6 | 3.08 | 0.91 −1.04 2.75 | 0.02 | 0.00 |
| O62 | 3.09 | 2.03 0.91 −2.14 | 0.06 | 0.00 |
| O60 | 3.13 | 1.28 2.81 −0.53 | 0.04 | −0.01 |
| Cr78 | 3.13 | 2.49 1.72 −0.80 | 0.03 | 0.00 |
| O36 | 3.23 | −3.11 0.75 0.48 | 0.08 | 0.00 |

VASP's levels round the last filled one were these, in eV.

```
 spin component 1
 k-point     1 :       0.2300   -0.2300   -0.2920
  band No.  band energies     occupation
    394       3.3276      1.00000
    395       3.3517      1.00000
    396       3.3970      1.00000
    397       3.4740      1.00000
    398       3.5671      1.00000
    399       3.6717      1.00000
    400       5.0546      0.00000
    401       5.1114      0.00000
    402       5.1454      0.00000
    403       5.1728      0.00000
    404       5.1874      0.00000
    405       5.2448      0.00000
 spin component 2
 k-point     1 :       0.2300   -0.2300   -0.2920
  band No.  band energies     occupation
    388       3.3255      1.00000
    389       3.3513      1.00000
    390       3.3979      1.00000
    391       3.4729      1.00000
    392       3.5678      1.00000
    393       3.6693      1.00000
    394       5.0623      0.00000
    395       5.1155      0.00000
    396       5.1540      0.00000
    397       5.1824      0.00000
    398       5.1952      0.00000
    399       5.2501      0.00000
```

The mean potential at the atoms differs from the perfect cell's so that −0.030 eV is added to each, and the perfect cell's highest filled level, 3.570 eV, is taken away. The shares are from VASP's projections on the atoms.

| Spin | Band | Level (eV) | Filling | Atoms spanned | Largest shares |
|---|---|---|---|---|---|
| up | 399 | 0.07 | 1.00 | 5.4 | Ag84 40%, O4 11%, Ag87 7% |
| up | 400 | 1.45 | 0.00 | 12 | Cr70 17%, Cr73 15%, Cr77 12% |
| down | 393 | 0.07 | 1.00 | 5.3 | Ag84 40%, O4 11%, Ag87 7% |
| down | 394 | 1.46 | 0.00 | 11.9 | Cr70 17%, Cr73 16%, Cr77 11% |

VASP's potentials at the atoms were these, in eV.

```
       1 -66.4061       2 -74.8348       3 -74.9146       4 -74.2000       5 -75.1100
       6 -75.0775       7 -75.1649       8 -74.8894       9 -75.0111      10 -75.0502
      11 -75.1032      12 -74.3107      13 -75.0778      14 -75.3059      15 -75.1289
      16 -75.0387      17 -74.8297      18 -74.9794      19 -75.0853      20 -75.2064
      21 -75.0310      22 -75.2146      23 -74.9473      24 -75.0129      25 -74.9899
      26 -75.1606      27 -75.0388      28 -75.1434      29 -75.2476      30 -75.3834
      31 -75.0190      32 -74.0851      33 -74.9597      34 -74.8924      35 -75.2189
      36 -75.0270      37 -75.2092      38 -75.1079      39 -74.9517      40 -74.9153
      41 -75.1512      42 -75.0544      43 -75.1669      44 -75.0395      45 -75.3974
      46 -75.2331      47 -75.0693      48 -75.0838      49 -74.9817      50 -74.8785
      51 -75.1595      52 -75.1094      53 -75.1929      54 -75.1212      55 -75.0115
      56 -74.8625      57 -75.1453      58 -75.0612      59 -75.0927      60 -75.0732
      61 -75.3359      62 -75.3052      63 -75.0435      64 -75.1237      65-158.5219
      66-159.8459      67-159.6405      68-159.7048      69-159.8320      70-159.9304
      71-159.5882      72-159.7311      73-159.9386      74-159.8173      75-159.7306
      76-159.6336      77-159.8929      78-159.8510      79-159.7268      80-159.6710
      81 -77.7102      82 -77.7043      83 -77.6806      84 -77.5493      85 -77.7051
      86 -77.6864      87 -77.6904      88 -77.6761      89 -83.7479      90 -84.0044
      91 -83.8330      92 -84.0644      93 -84.0781      94 -84.0221      95 -84.0712
      96 -83.8654
```

The point-charge model gives +0.177 eV for the images. Beyond 5.58 Å the 44 far atoms' potentials differ from the model's by −0.035 V, with a scatter of 0.040 V. So E_corr = 0.177 − (−1)(−0.035) = +0.142 eV.

E_defect − E_perfect = −1213.8599 − (−1218.6029) = 4.743 eV.

With the second sampling of k the same atoms gave this.

```
   1 F= -.12137992E+04 E0= -.12137992E+04  d E =-.359954E-11  mag=     6.0000
```

There the difference is −1213.7992 − (−1218.6366) = 4.837 eV. The error bar is √(0.094² + 0.040² + 0.006²), which is rounded to 0.10 eV.

Against the pure elements, with E_F = 0, E_f = 4.743 + (0.142) + (−5.676) − (−8.919) + (−1)(3.605) = 4.52 ± 0.10 eV. It becomes 4.52 + (0.00) − (0.00) = 4.52 eV when O-rich and 4.52 + (−0.95) − (0.00) = 3.58 eV when O-poor.

##### Its transition levels

Its lowest states cross where E_F = (4.52 − (4.35))/1 = 0.17 eV, from 0 to −1.

#### The F-on-O substitute, on site O7

##### Charge +1

VASP printed this energy after each step of the relaxation, in eV, and then these last iterations.

```
   1 F= -.12193878E+04 E0= -.12193878E+04  d E =-.487148E-08  mag=     4.0000
   1 F= -.12201952E+04 E0= -.12201952E+04  d E =-.122020E+04  mag=     4.0000
   2 F= -.12191857E+04 E0= -.12191857E+04  d E =-.121919E+04  mag=     4.0000
   3 F= -.12204251E+04 E0= -.12204251E+04  d E =-.122043E+04  mag=     4.0000
   4 F= -.12201782E+04 E0= -.12201782E+04  d E =-.122018E+04  mag=     4.0000
   5 F= -.12204977E+04 E0= -.12204977E+04  d E =-.122050E+04  mag=     4.0000
   6 F= -.12202503E+04 E0= -.12202503E+04  d E =-.122025E+04  mag=     4.0000
   7 F= -.12205139E+04 E0= -.12205139E+04  d E =-.122051E+04  mag=     4.0000
   8 F= -.12204147E+04 E0= -.12204147E+04  d E =-.122041E+04  mag=     4.0000
   9 F= -.12205288E+04 E0= -.12205288E+04  d E =-.122053E+04  mag=     4.0000
  10 F= -.12204707E+04 E0= -.12204707E+04  d E =-.122047E+04  mag=     4.0000
  11 F= -.12205385E+04 E0= -.12205385E+04  d E =-.122054E+04  mag=     4.0000
  12 F= -.12204775E+04 E0= -.12204775E+04  d E =-.122048E+04  mag=     4.0000
  13 F= -.12205399E+04 E0= -.12205399E+04  d E =-.122054E+04  mag=     4.0000
  14 F= -.12205244E+04 E0= -.12205244E+04  d E =-.122052E+04  mag=     4.0000
  15 F= -.12205292E+04 E0= -.12205292E+04  d E =-.122053E+04  mag=     4.0000
  16 F= -.12205087E+04 E0= -.12205087E+04  d E =-.122051E+04  mag=     4.0000
  17 F= -.12205402E+04 E0= -.12205402E+04  d E =-.122054E+04  mag=     4.0000
  18 F= -.12205311E+04 E0= -.12205311E+04  d E =-.122053E+04  mag=     4.0000
   1 F= -.12205341E+04 E0= -.12205341E+04  d E =-.412732E-12  mag=     4.0000

       N       E                     dE             d eps       ncg     rms          rms(c)
DAV:   1    -0.122053406463E+04   -0.12205E+04   -0.13604E-03  1080   0.101E-01    0.578E-02
DAV:   2    -0.122053408371E+04   -0.19088E-04   -0.18426E-04  1020   0.711E-02    0.491E-02
DAV:   3    -0.122053409387E+04   -0.10151E-04   -0.97979E-05  1020   0.429E-02
   1 F= -.12205341E+04 E0= -.12205341E+04  d E =-.412732E-12  mag=     4.0000

  free  energy   TOTEN  =     -1220.53409387 eV
  energy  without entropy=    -1220.53409387  energy(sigma->0) =    -1220.53409387
```

At this charge every ion could keep its nominal one. It started from the perfect crystal's positions, slightly shaken. In 20 steps F fell by 1.15 eV, E0 ended at −1220.5341 eV, and the largest force ended at 0.364 eV/Å. The cell's moment is 4.00 μB, against 8.00 without the defect. The relaxation and the second sampling of k took 119 min of wall time on 60 CPU cores.

Its atoms are O 1 to 63, F 64, Cr 65 to 80, Ag 81 to 88 and Ce 89 to 96. These are the relaxed atoms nearest to the defect, and any others that moved far, with the moments that VASP found in their spheres.

| Atom | From the defect (Å) | Offset x, y, z (Å) | Moved (Å) | Moment (μB) |
|---|---|---|---|---|
| F64 (the defect's) | 0.00 | 0.00 0.00 0.00 | 0.09 | 0.00 |
| Cr65 | 1.75 | −0.49 −0.92 −1.41 | 0.09 | 0.01 |
| Ag87 | 2.59 | −1.38 1.35 1.72 | 0.22 | 0.00 |
| O11 | 2.66 | 0.74 −1.95 −1.65 | 0.06 | 0.00 |
| O31 | 2.70 | −1.82 −1.70 −1.02 | 0.07 | 0.00 |
| O51 | 2.72 | 2.63 0.60 0.41 | 0.06 | 0.00 |
| O3 | 2.80 | −0.78 0.01 −2.69 | 0.12 | 0.00 |
| Ce89 | 2.91 | 2.16 −1.83 0.65 | 0.14 | −0.98 |
| O1 | 2.93 | −1.76 −1.03 2.10 | 0.08 | 0.00 |
| O61 | 2.99 | 1.85 0.79 −2.21 | 0.09 | 0.00 |
| O5 | 2.99 | 0.91 −1.08 2.64 | 0.05 | 0.00 |
| Cr78 | 3.02 | 2.40 1.60 −0.89 | 0.05 | 0.00 |
| O59 | 3.04 | 1.21 2.72 −0.61 | 0.01 | 0.00 |
| O35 | 3.14 | −3.06 0.60 0.33 | 0.06 | 0.00 |

VASP's levels round the last filled one were these, in eV.

```
 spin component 1
 k-point     1 :       0.2300   -0.2300   -0.2920
  band No.  band energies     occupation
    393       3.3443      1.00000
    394       3.3617      1.00000
    395       3.3840      1.00000
    396       3.3944      1.00000
    397       3.4635      1.00000
    398       3.5819      1.00000
    399       4.3601      0.00000
    400       4.4404      0.00000
    401       5.1160      0.00000
    402       5.1514      0.00000
    403       5.1617      0.00000
    404       5.1907      0.00000
 spin component 2
 k-point     1 :       0.2300   -0.2300   -0.2920
  band No.  band energies     occupation
    389       3.3428      1.00000
    390       3.3606      1.00000
    391       3.3835      1.00000
    392       3.3922      1.00000
    393       3.4604      1.00000
    394       3.5773      1.00000
    395       4.3736      0.00000
    396       4.4528      0.00000
    397       5.1218      0.00000
    398       5.1584      0.00000
    399       5.1676      0.00000
    400       5.1948      0.00000
```

The mean potential at the atoms differs from the perfect cell's so that +0.023 eV is added to each, and the perfect cell's highest filled level, 3.570 eV, is taken away. The shares are from VASP's projections on the atoms.

| Spin | Band | Level (eV) | Filling | Atoms spanned | Largest shares |
|---|---|---|---|---|---|
| up | 398 | 0.03 | 1.00 | 18.7 | Ag87 11%, Ag86 11%, Ag82 9% |
| up | 399 | 0.81 | 0.00 | 2.3 | Cr65 64%, O11 10%, O3 7% |
| up | 400 | 0.89 | 0.00 | 2.2 | Cr65 66%, O31 12%, O3 8% |
| down | 394 | 0.03 | 1.00 | 18.3 | Ag86 11%, Ag87 11%, Ag82 9% |
| down | 395 | 0.83 | 0.00 | 2.3 | Cr65 65%, O11 10%, O3 7% |
| down | 396 | 0.91 | 0.00 | 2.2 | Cr65 66%, O31 12%, O3 8% |

VASP's potentials at the atoms were these, in eV.

```
       1 -74.9160       2 -74.8937       3 -76.1923       4 -75.0190       5 -75.1510
       6 -75.1122       7 -74.9670       8 -74.9135       9 -75.0740      10 -75.0562
      11 -75.9807      12 -74.9594      13 -75.2081      14 -74.9882      15 -75.0001
      16 -74.9679      17 -74.8707      18 -75.1012      19 -75.0654      20 -75.2152
      21 -75.0960      22 -74.9309      23 -74.8587      24 -75.1245      25 -75.0401
      26 -75.0129      27 -75.0279      28 -75.2640      29 -75.2585      30 -74.9864
      31 -76.0794      32 -74.8890      33 -74.9091      34 -75.0621      35 -75.1314
      36 -75.1292      37 -75.1168      38 -74.8837      39 -74.9342      40 -75.0746
      41 -75.0586      42 -75.0087      43 -75.0127      44 -75.2581      45 -75.2698
      46 -75.0798      47 -74.9253      48 -74.8283      49 -74.9123      50 -75.0103
      51 -75.1417      52 -75.0376      53 -75.1246      54 -74.9404      55 -74.9883
      56 -74.9790      57 -75.0983      58 -74.9660      59 -75.1125      60 -75.1736
      61 -75.3240      62 -74.9958      63 -75.0159      64 -81.4162      65-160.7401
      66-159.7949      67-159.6867      68-159.6415      69-159.8309      70-159.8144
      71-159.7302      72-159.6631      73-159.8250      74-159.8434      75-159.6600
      76-159.6830      77-159.7553      78-159.9105      79-159.6087      80-159.6756
      81 -77.5649      82 -77.6003      83 -77.5911      84 -77.9401      85 -77.6062
      86 -77.5907      87 -77.6480      88 -77.6135      89 -84.0809      90 -83.9694
      91 -84.0977      92 -83.9725      93 -83.9455      94 -83.9936      95 -83.9034
      96 -84.0291
```

The point-charge model gives +0.177 eV for the images. Beyond 5.58 Å the 42 far atoms' potentials differ from the model's by +0.022 V, with a scatter of 0.033 V. So E_corr = 0.177 − (+1)(0.022) = +0.155 eV.

E_defect − E_perfect = −1220.5341 − (−1218.6029) = −1.931 eV.

With the second sampling of k the same atoms gave this.

```
   1 F= -.12205571E+04 E0= -.12205571E+04  d E =-.195434E-20  mag=     4.0000
```

There the difference is −1220.5571 − (−1218.6366) = −1.920 eV. The error bar is √(0.011² + 0.033² + 0.012²), which is rounded to 0.04 eV.

Against the pure elements, with E_F = 0, E_f = −1.931 + (0.155) + (−5.676) − (−2.857) + (+1)(3.605) = −0.99 ± 0.04 eV. It becomes −0.99 + (0.00) − (−2.38) = 1.39 eV when O-rich and −0.99 + (−0.95) − (−3.16) = 1.22 eV when O-poor.

##### Charge 0

VASP printed this energy after each step of the relaxation, in eV, and then these last iterations.

```
   1 F= -.12148078E+04 E0= -.12148078E+04  d E =-.189538E-08  mag=     7.0000
   1 F= -.12159006E+04 E0= -.12159006E+04  d E =-.121590E+04  mag=     7.0000
   2 F= -.12159302E+04 E0= -.12159302E+04  d E =-.121593E+04  mag=     7.0000
   3 F= -.12154264E+04 E0= -.12154264E+04  d E =-.121543E+04  mag=     7.0000
   4 F= -.12162573E+04 E0= -.12162573E+04  d E =-.121626E+04  mag=     7.0000
   5 F= -.12158601E+04 E0= -.12158601E+04  d E =-.121586E+04  mag=     7.0000
   6 F= -.12163309E+04 E0= -.12163309E+04  d E =-.121633E+04  mag=     7.0000
   7 F= -.12159795E+04 E0= -.12159795E+04  d E =-.121598E+04  mag=     7.0000
   8 F= -.12163183E+04 E0= -.12163183E+04  d E =-.121632E+04  mag=     7.0000
   9 F= -.12162468E+04 E0= -.12162468E+04  d E =-.121625E+04  mag=     7.0000
  10 F= -.12163623E+04 E0= -.12163623E+04  d E =-.121636E+04  mag=     7.0000
  11 F= -.12163535E+04 E0= -.12163535E+04  d E =-.121635E+04  mag=     7.0000
  12 F= -.12163552E+04 E0= -.12163552E+04  d E =-.121636E+04  mag=     7.0000
  13 F= -.12163439E+04 E0= -.12163439E+04  d E =-.121634E+04  mag=     7.0000
  14 F= -.12163356E+04 E0= -.12163356E+04  d E =-.121634E+04  mag=     7.0000
  15 F= -.12162972E+04 E0= -.12162972E+04  d E =-.121630E+04  mag=     7.0000
  16 F= -.12163750E+04 E0= -.12163750E+04  d E =-.121638E+04  mag=     7.0000
  17 F= -.12163065E+04 E0= -.12163065E+04  d E =-.121631E+04  mag=     7.0000
  18 F= -.12163916E+04 E0= -.12163916E+04  d E =-.121639E+04  mag=     7.0000
  19 F= -.12163467E+04 E0= -.12163467E+04  d E =-.121635E+04  mag=     7.0000
  20 F= -.12163955E+04 E0= -.12163955E+04  d E =-.121640E+04  mag=     7.0000
  21 F= -.12163648E+04 E0= -.12163648E+04  d E =-.121636E+04  mag=     7.0000
  22 F= -.12163890E+04 E0= -.12163890E+04  d E =-.121639E+04  mag=     7.0000
  23 F= -.12163833E+04 E0= -.12163833E+04  d E =-.121638E+04  mag=     7.0000
  24 F= -.12163700E+04 E0= -.12163700E+04  d E =-.121637E+04  mag=     7.0000
  25 F= -.12163795E+04 E0= -.12163795E+04  d E =-.121638E+04  mag=     7.0000
   1 F= -.12163828E+04 E0= -.12163828E+04  d E =-.146934E-74  mag=     7.0000

       N       E                     dE             d eps       ncg     rms          rms(c)
DAV:   1    -0.121638271635E+04   -0.12164E+04   -0.26487E-03  1080   0.128E-01    0.105E-01
DAV:   2    -0.121638275378E+04   -0.37428E-04   -0.39465E-04  1020   0.108E-01    0.940E-02
DAV:   3    -0.121638277198E+04   -0.18203E-04   -0.18230E-04  1020   0.574E-02
   1 F= -.12163828E+04 E0= -.12163828E+04  d E =-.146934E-74  mag=     7.0000

  free  energy   TOTEN  =     -1216.38277198 eV
  energy  without entropy=    -1216.38277198  energy(sigma->0) =    -1216.38277198
```

It has 1 electron more than the nominal charges would give. It started from PET-OMat's structure, with the bonds round one or two ions bent to hold the extra charge, slightly shaken. In 27 steps F fell by 1.58 eV, E0 ended at −1216.3828 eV, and the largest force ended at 0.495 eV/Å. The cell's moment is 7.00 μB, against 8.00 without the defect. The relaxation and the second sampling of k took 62 min of wall time on 60 CPU cores.

Its atoms are O 1 to 63, F 64, Cr 65 to 80, Ag 81 to 88 and Ce 89 to 96. These are the relaxed atoms nearest to the defect, and any others that moved far, with the moments that VASP found in their spheres.

| Atom | From the defect (Å) | Offset x, y, z (Å) | Moved (Å) | Moment (μB) |
|---|---|---|---|---|
| F64 (the defect's) | 0.00 | 0.00 0.00 0.00 | 0.06 | 0.02 |
| Cr65 | 1.79 | −0.58 −0.83 −1.48 | 0.18 | 0.93 |
| O11 | 2.56 | 0.76 −1.89 −1.55 | 0.09 | 0.06 |
| Ag87 | 2.61 | −1.38 1.43 1.70 | 0.15 | 0.00 |
| Ce89 | 2.68 | 2.00 −1.69 0.57 | 0.04 | 0.98 |
| O31 | 2.70 | −1.94 −1.58 −1.01 | 0.03 | −0.07 |
| O51 | 2.73 | 2.60 0.73 0.42 | 0.03 | 0.00 |
| O3 | 2.84 | −0.71 0.22 −2.74 | 0.16 | −0.04 |
| O5 | 2.96 | 0.85 −0.99 2.66 | 0.03 | −0.01 |
| O1 | 2.97 | −1.83 −0.92 2.14 | 0.06 | 0.00 |
| O61 | 3.04 | 1.89 0.93 −2.19 | 0.01 | 0.00 |
| Cr78 | 3.07 | 2.38 1.74 −0.86 | 0.01 | 0.01 |
| O59 | 3.11 | 1.15 2.83 −0.59 | 0.01 | 0.00 |
| O9 | 3.19 | −0.16 −2.92 1.29 | 0.03 | 0.00 |

VASP's levels round the last filled one were these, in eV.

```
 spin component 1
 k-point     1 :       0.2300   -0.2300   -0.2920
  band No.  band energies     occupation
    395       3.3398      1.00000
    396       3.3596      1.00000
    397       3.3765      1.00000
    398       3.4444      1.00000
    399       3.5636      1.00000
    400       3.9800      1.00000
    401       4.8748      0.00000
    402       5.1064      0.00000
    403       5.1242      0.00000
    404       5.1593      0.00000
    405       5.1925      0.00000
    406       5.2416      0.00000
 spin component 2
 k-point     1 :       0.2300   -0.2300   -0.2920
  band No.  band energies     occupation
    388       3.3257      1.00000
    389       3.3385      1.00000
    390       3.3552      1.00000
    391       3.3730      1.00000
    392       3.4432      1.00000
    393       3.5626      1.00000
    394       5.1146      0.00000
    395       5.1363      0.00000
    396       5.1646      0.00000
    397       5.2003      0.00000
    398       5.2279      0.00000
    399       5.2594      0.00000
```

The mean potential at the atoms differs from the perfect cell's so that −0.014 eV is added to each, and the perfect cell's highest filled level, 3.570 eV, is taken away. The shares are from VASP's projections on the atoms.

| Spin | Band | Level (eV) | Filling | Atoms spanned | Largest shares |
|---|---|---|---|---|---|
| up | 400 | 0.40 | 1.00 | 2.6 | Cr65 59%, O11 14%, O3 6% |
| up | 401 | 1.29 | 0.00 | 2.5 | Cr65 61%, O31 11%, O3 8% |
| down | 393 | −0.02 | 1.00 | 19.5 | Ag87 12%, Ag86 11%, Ag82 7% |
| down | 394 | 1.53 | 0.00 | 18.8 | Cr73 13%, Cr66 9%, Cr78 8% |

E_defect − E_perfect = −1216.3828 − (−1218.6029) = 2.220 eV.

With the second sampling of k the same atoms gave this.

```
   1 F= -.12164432E+04 E0= -.12164432E+04  d E =-.206227E-38  mag=     7.0000
```

There the difference is −1216.4432 − (−1218.6366) = 2.193 eV. The error bar is √(0.027² + 0.019²), which is rounded to 0.03 eV.

Against the pure elements, with E_F = 0, E_f = 2.220 + (−5.676) − (−2.857) = −0.60 ± 0.03 eV. It becomes −0.60 + (0.00) − (−2.38) = 1.78 eV when O-rich and −0.60 + (−0.95) − (−3.16) = 1.61 eV when O-poor.

##### Charge −1

VASP printed this energy after each step of the relaxation, in eV, and then these last iterations.

```
   1 F= -.12113198E+04 E0= -.12113145E+04  d E =-.106949E-01  mag=     6.0000
   1 F= -.12112228E+04 E0= -.12112228E+04  d E =-.121122E+04  mag=     6.0000
   2 F= -.12114490E+04 E0= -.12114466E+04  d E =-.121145E+04  mag=     6.0000
   3 F= -.12114199E+04 E0= -.12114199E+04  d E =-.121142E+04  mag=     6.0000
   4 F= -.12115102E+04 E0= -.12115099E+04  d E =-.121151E+04  mag=     6.0060
   5 F= -.12113558E+04 E0= -.12113558E+04  d E =-.121136E+04  mag=     6.0000
   6 F= -.12115581E+04 E0= -.12115581E+04  d E =-.121156E+04  mag=     6.0000
   7 F= -.12114913E+04 E0= -.12114913E+04  d E =-.121149E+04  mag=     6.0000
   8 F= -.12115609E+04 E0= -.12115609E+04  d E =-.121156E+04  mag=     6.0000
   9 F= -.12114858E+04 E0= -.12114858E+04  d E =-.121149E+04  mag=     6.0000
  10 F= -.12115740E+04 E0= -.12115740E+04  d E =-.121157E+04  mag=     6.0000
  11 F= -.12115269E+04 E0= -.12115269E+04  d E =-.121153E+04  mag=     6.0000
  12 F= -.12115889E+04 E0= -.12115889E+04  d E =-.121159E+04  mag=     6.0000
  13 F= -.12115352E+04 E0= -.12115352E+04  d E =-.121154E+04  mag=     6.0000
  14 F= -.12115861E+04 E0= -.12115861E+04  d E =-.121159E+04  mag=     6.0000
  15 F= -.12115681E+04 E0= -.12115681E+04  d E =-.121157E+04  mag=     6.0000
  16 F= -.12115769E+04 E0= -.12115769E+04  d E =-.121158E+04  mag=     6.0000
  17 F= -.12115614E+04 E0= -.12115614E+04  d E =-.121156E+04  mag=     6.0000
  18 F= -.12115727E+04 E0= -.12115727E+04  d E =-.121157E+04  mag=     6.0000
  19 F= -.12115368E+04 E0= -.12115368E+04  d E =-.121154E+04  mag=     6.0000
   1 F= -.12115840E+04 E0= -.12115840E+04  d E =-.110064E-15  mag=     6.0000

       N       E                     dE             d eps       ncg     rms          rms(c)
DAV:   1    -0.121158391285E+04   -0.12116E+04   -0.84523E-03  1515   0.204E-01    0.449E-02
DAV:   2    -0.121158400750E+04   -0.94647E-04   -0.93313E-04  1065   0.134E-01    0.432E-02
DAV:   3    -0.121158404521E+04   -0.37705E-04   -0.36749E-04  1020   0.927E-02
   1 F= -.12115840E+04 E0= -.12115840E+04  d E =-.110064E-15  mag=     6.0000

  free  energy   TOTEN  =     -1211.58404521 eV
  energy  without entropy=    -1211.58404521  energy(sigma->0) =    -1211.58404521
```

It has 2 electrons more than the nominal charges would give. It started from the neutral state's atoms. In 21 steps F fell by 0.26 eV, E0 ended at −1211.5840 eV, and the largest force ended at 0.605 eV/Å. The cell's moment is 6.00 μB, against 8.00 without the defect. The relaxation and the second sampling of k took 80 min of wall time on 60 CPU cores.

Its atoms are O 1 to 63, F 64, Cr 65 to 80, Ag 81 to 88 and Ce 89 to 96. These are the relaxed atoms nearest to the defect, and any others that moved far, with the moments that VASP found in their spheres.

| Atom | From the defect (Å) | Offset x, y, z (Å) | Moved (Å) | Moment (μB) |
|---|---|---|---|---|
| F64 (the defect's) | 0.00 | 0.00 0.00 0.00 | 0.11 | −0.02 |
| Cr65 | 1.87 | −0.60 −0.83 −1.56 | 0.28 | −1.68 |
| Ce89 | 2.56 | 1.92 −1.61 0.54 | 0.08 | 0.97 |
| O11 | 2.59 | 0.77 −1.90 −1.58 | 0.13 | −0.02 |
| Ag87 | 2.60 | −1.36 1.46 1.67 | 0.08 | 0.00 |
| O51 | 2.74 | 2.59 0.80 0.44 | 0.02 | 0.00 |
| O31 | 2.76 | −2.10 −1.45 −1.05 | 0.16 | −0.01 |
| O3 | 2.91 | −0.80 0.37 −2.78 | 0.23 | 0.00 |
| O5 | 2.97 | 0.81 −0.95 2.69 | 0.02 | 0.00 |
| O1 | 3.01 | −1.86 −0.86 2.21 | 0.05 | 0.00 |
| O61 | 3.02 | 1.86 0.98 −2.17 | 0.01 | 0.00 |
| Cr78 | 3.08 | 2.35 1.80 −0.85 | 0.01 | 0.00 |
| O59 | 3.15 | 1.12 2.89 −0.59 | 0.03 | 0.00 |
| O9 | 3.15 | −0.22 −2.86 1.30 | 0.03 | 0.00 |

VASP's levels round the last filled one were these, in eV.

```
 spin component 1
 k-point     1 :       0.2300   -0.2300   -0.2920
  band No.  band energies     occupation
    395       3.3038      1.00000
    396       3.3233      1.00000
    397       3.3497      1.00000
    398       3.3994      1.00000
    399       3.4894      1.00000
    400       3.6064      1.00000
    401       5.0535      0.00000
    402       5.1045      0.00000
    403       5.1336      0.00000
    404       5.1731      0.00000
    405       5.2118      0.00000
    406       5.2398      0.00000
 spin component 2
 k-point     1 :       0.2300   -0.2300   -0.2920
  band No.  band energies     occupation
    389       3.3457      1.00000
    390       3.3860      1.00000
    391       3.4674      1.00000
    392       3.5666      1.00000
    393       4.5157      1.00000
    394       4.7420      1.00000
    395       5.0586      0.00000
    396       5.1019      0.00000
    397       5.1373      0.00000
    398       5.1740      0.00000
    399       5.2077      0.00000
    400       5.2379      0.00000
```

The mean potential at the atoms differs from the perfect cell's so that −0.051 eV is added to each, and the perfect cell's highest filled level, 3.570 eV, is taken away. The shares are from VASP's projections on the atoms.

| Spin | Band | Level (eV) | Filling | Atoms spanned | Largest shares |
|---|---|---|---|---|---|
| up | 400 | −0.02 | 1.00 | 7.7 | Ag84 34%, O3 7%, Ag87 6% |
| up | 401 | 1.43 | 0.00 | 11 | Cr73 22%, Cr66 15%, Cr70 7% |
| down | 393 | 0.89 | 1.00 | 2.3 | Cr65 64%, O11 12%, O3 6% |
| down | 394 | 1.12 | 1.00 | 2.5 | Cr65 60%, O31 15%, O3 9% |
| down | 395 | 1.44 | 0.00 | 12.1 | Cr73 20%, Cr66 14%, Cr70 9% |

VASP's potentials at the atoms were these, in eV.

```
       1 -74.9034       2 -74.9518       3 -73.9324       4 -75.1526       5 -75.1046
       6 -75.1776       7 -74.9098       8 -75.0055       9 -75.0630      10 -75.1171
      11 -73.7356      12 -75.1115      13 -75.3111      14 -75.1189      15 -75.0659
      16 -74.8296      17 -74.9661      18 -75.1192      19 -75.1924      20 -75.0137
      21 -75.1568      22 -74.9564      23 -75.0121      24 -74.9781      25 -75.1250
      26 -75.0810      27 -75.1511      28 -75.2850      29 -75.3201      30 -75.0828
      31 -73.7179      32 -74.9801      33 -74.8894      34 -75.2086      35 -75.1046
      36 -75.1879      37 -75.0910      38 -74.9558      39 -74.9006      40 -75.1298
      41 -75.0351      42 -75.1680      43 -75.0217      44 -75.3978      45 -75.2695
      46 -75.0903      47 -75.0730      48 -74.9629      49 -74.9188      50 -75.1900
      51 -75.1659      52 -75.2000      53 -75.2001      54 -74.9966      55 -74.8512
      56 -75.1350      57 -75.1330      58 -75.0771      59 -75.1112      60 -75.3067
      61 -75.3835      62 -75.0026      63 -75.1511      64 -79.7817      65-157.2784
      66-159.8797      67-159.6510      68-159.7042      69-159.8648      70-159.8764
      71-159.5762      72-159.7002      73-159.9425      74-159.7832      75-159.7274
      76-159.6233      77-159.8775      78-159.8950      79-159.7299      80-159.7000
      81 -77.6965      82 -77.6976      83 -77.7159      84 -77.5773      85 -77.7067
      86 -77.6896      87 -77.6811      88 -77.6994      89 -83.7815      90 -83.9162
      91 -83.6777      92 -84.0615      93 -84.0962      94 -84.0346      95 -84.0984
      96 -83.8450
```

The point-charge model gives +0.177 eV for the images. Beyond 5.58 Å the 44 far atoms' potentials differ from the model's by −0.031 V, with a scatter of 0.043 V. So E_corr = 0.177 − (−1)(−0.031) = +0.146 eV.

E_defect − E_perfect = −1211.5840 − (−1218.6029) = 7.019 eV.

With the second sampling of k the same atoms gave this.

```
   1 F= -.12116072E+04 E0= -.12116072E+04  d E =-.758928E-18  mag=     6.0000
```

There the difference is −1211.6072 − (−1218.6366) = 7.029 eV. The error bar is √(0.011² + 0.043² + 0.011²), which is rounded to 0.05 eV.

Against the pure elements, with E_F = 0, E_f = 7.019 + (0.146) + (−5.676) − (−2.857) + (−1)(3.605) = 0.74 ± 0.05 eV. It becomes 0.74 + (0.00) − (−2.38) = 3.12 eV when O-rich and 0.74 + (−0.95) − (−3.16) = 2.95 eV when O-poor.

##### Its transition levels

Its lowest states cross where E_F = (−0.60 − (−0.99))/1 = 0.39 eV, from +1 to 0 and E_F = (0.74 − (−0.60))/1 = 1.34 eV, from 0 to −1.

#### The Nb-on-Cr substitute, on site Cr1

##### Charge 0

VASP printed this energy after each step of the relaxation, in eV, and then these last iterations.

```
   1 F= -.12277495E+04 E0= -.12277495E+04  d E =-.156503E-06  mag=     7.0000
   1 F= -.12263977E+04 E0= -.12263977E+04  d E =-.122640E+04  mag=     7.0000
   2 F= -.12283684E+04 E0= -.12283684E+04  d E =-.122837E+04  mag=     7.0000
   3 F= -.12285209E+04 E0= -.12285209E+04  d E =-.122852E+04  mag=     7.0000
   4 F= -.12282753E+04 E0= -.12282753E+04  d E =-.122828E+04  mag=     7.0000
   5 F= -.12287264E+04 E0= -.12287264E+04  d E =-.122873E+04  mag=     7.0000
   6 F= -.12283685E+04 E0= -.12283685E+04  d E =-.122837E+04  mag=     7.0000
   7 F= -.12287838E+04 E0= -.12287838E+04  d E =-.122878E+04  mag=     7.0000
   8 F= -.12285169E+04 E0= -.12285163E+04  d E =-.122852E+04  mag=     6.9635
   9 F= -.12288218E+04 E0= -.12288218E+04  d E =-.122882E+04  mag=     7.0000
  10 F= -.12287258E+04 E0= -.12287258E+04  d E =-.122873E+04  mag=     7.0000
  11 F= -.12288159E+04 E0= -.12288159E+04  d E =-.122882E+04  mag=     7.0000
  12 F= -.12288135E+04 E0= -.12288135E+04  d E =-.122881E+04  mag=     7.0000
  13 F= -.12288122E+04 E0= -.12288122E+04  d E =-.122881E+04  mag=     7.0000
  14 F= -.12287916E+04 E0= -.12287916E+04  d E =-.122879E+04  mag=     7.0000
  15 F= -.12288622E+04 E0= -.12288622E+04  d E =-.122886E+04  mag=     7.0000
  16 F= -.12288224E+04 E0= -.12288224E+04  d E =-.122882E+04  mag=     7.0000
  17 F= -.12288826E+04 E0= -.12288826E+04  d E =-.122888E+04  mag=     7.0000
  18 F= -.12288411E+04 E0= -.12288411E+04  d E =-.122884E+04  mag=     7.0000
  19 F= -.12288864E+04 E0= -.12288864E+04  d E =-.122889E+04  mag=     7.0000
  20 F= -.12288605E+04 E0= -.12288604E+04  d E =-.122886E+04  mag=     7.0000
  21 F= -.12288920E+04 E0= -.12288920E+04  d E =-.122889E+04  mag=     7.0000
  22 F= -.12288718E+04 E0= -.12288718E+04  d E =-.122887E+04  mag=     7.0000
  23 F= -.12288861E+04 E0= -.12288861E+04  d E =-.122889E+04  mag=     7.0000
  24 F= -.12288637E+04 E0= -.12288636E+04  d E =-.122886E+04  mag=     7.0000
  25 F= -.12288836E+04 E0= -.12288836E+04  d E =-.122888E+04  mag=     7.0000
  26 F= -.12288714E+04 E0= -.12288714E+04  d E =-.122887E+04  mag=     7.0000
   1 F= -.12288746E+04 E0= -.12288746E+04  d E =-.977842E-05  mag=     7.0000
   1 F= -.12289069E+04 E0= -.12289069E+04  d E =-.162849E-04  mag=     7.0000

       N       E                     dE             d eps       ncg     rms          rms(c)
DAV:   1    -0.122890701132E+04   -0.12289E+04   -0.13749E-02  1500   0.244E-01    0.438E-01
DAV:   2    -0.122890696326E+04    0.48062E-04   -0.97455E-04   990   0.164E-01    0.404E-01
DAV:   3    -0.122890690419E+04    0.59074E-04   -0.48634E-04   975   0.110E-01
   1 F= -.12289069E+04 E0= -.12289069E+04  d E =-.162849E-04  mag=     7.0000

  free  energy   TOTEN  =     -1228.90690419 eV
  energy  without entropy=    -1228.90688790  energy(sigma->0) =    -1228.90689605
```

It started from PET-OMat's structure, with the bonds round one or two ions bent to hold the extra charge, slightly shaken. In 29 steps F fell by 1.16 eV, E0 ended at −1228.9069 eV, and the largest force ended at 0.321 eV/Å. The optimiser still expected 0.57 eV from the forces, but its steps no longer bore that out: the lowest energy so far fell by only 0.021 eV over the last eight. That is taken as what is left in the error bar, and the energy is an upper bound. The cell's moment is 7.00 μB, against 8.00 without the defect. The relaxation and the second sampling of k took 198 min of wall time on 60 CPU cores.

Its atoms are O 1 to 64, Cr 65 to 79, Nb 80, Ag 81 to 88 and Ce 89 to 96. These are the relaxed atoms nearest to the defect, and any others that moved far, with the moments that VASP found in their spheres.

| Atom | From the defect (Å) | Offset x, y, z (Å) | Moved (Å) | Moment (μB) |
|---|---|---|---|---|
| Nb80 (the defect's) | 0.00 | 0.00 0.00 0.00 | 0.14 | −0.01 |
| O32 | 1.83 | −1.62 −0.79 0.35 | 0.27 | 0.01 |
| O13 | 1.85 | 0.58 0.83 1.55 | 0.10 | 0.01 |
| O11 | 1.87 | 1.41 −1.22 −0.15 | 0.20 | −0.01 |
| O3 | 1.90 | −0.26 1.15 −1.48 | 0.37 | 0.09 |
| O62 | 2.98 | 2.38 1.65 −0.69 | 0.12 | 0.00 |
| O8 | 3.22 | 0.55 −1.57 −2.75 | 0.03 | 0.00 |
| Ag84 | 3.26 | −2.04 0.49 −2.50 | 0.19 | 0.24 |
| Ce89 | 3.33 | 2.53 −0.80 2.01 | 0.09 | 0.98 |
| O15 | 3.45 | −0.53 −3.41 0.19 | 0.04 | 0.00 |
| O9 | 3.48 | 0.39 −2.10 2.74 | 0.03 | 0.00 |
| O36 | 3.51 | −2.55 1.57 1.83 | 0.03 | 0.01 |
| O63 | 3.60 | −1.40 3.31 0.22 | 0.01 | 0.00 |
| O26 | 3.72 | −2.27 −2.03 −2.13 | 0.04 | 0.01 |

VASP's levels round the last filled one were these, in eV.

```
 spin component 1
 k-point     1 :       0.2300   -0.2300   -0.2920
  band No.  band energies     occupation
    393       3.2080      1.00000
    394       3.2477      1.00000
    395       3.2633      1.00000
    396       3.2905      1.00000
    397       3.3501      1.00000
    398       3.4569      1.00000
    399       5.0458      0.00000
    400       5.0937      0.00000
    401       5.1281      0.00000
    402       5.1506      0.00000
    403       5.1732      0.00000
    404       5.2066      0.00000
 spin component 2
 k-point     1 :       0.2300   -0.2300   -0.2920
  band No.  band energies     occupation
    386       3.2562      1.00000
    387       3.3030      1.00000
    388       3.3293      1.00000
    389       3.3584      1.00000
    390       3.3780      1.00000
    391       3.4783      0.99985
    392       3.5806      0.00015
    393       5.0526      0.00000
    394       5.0974      0.00000
    395       5.1357      0.00000
    396       5.1580      0.00000
    397       5.1760      0.00000
```

The mean potential at the atoms differs from the perfect cell's so that +0.017 eV is added to each, and the perfect cell's highest filled level, 3.570 eV, is taken away. The shares are from VASP's projections on the atoms.

| Spin | Band | Level (eV) | Filling | Atoms spanned | Largest shares |
|---|---|---|---|---|---|
| up | 398 | −0.10 | 1.00 | 18.8 | Ag86 13%, Ag82 11%, Ag81 8% |
| up | 399 | 1.49 | 0.00 | 14.4 | Cr72 13%, Cr76 10%, Cr65 10% |
| down | 391 | −0.07 | 1.00 | 15.9 | Ag87 15%, Ag86 12%, Ag84 10% |
| down | 392 | 0.03 | 0.00 | 11.6 | Ag84 25%, Ag87 10%, O3 7% |

The orbital that holds the hole, or part of it, spans 11.6 atoms and lies near the valence band's edge, so the hole has gone to the band. From this start the defect doesn't localise that carrier, so this isn't counted as a charge state of its own. The carrier is taken as free, which leaves out any weaker binding.

##### Charge −1

VASP printed this energy after each step of the relaxation, in eV, and then these last iterations.

```
   1 F= -.12197950E+04 E0= -.12197950E+04  d E =-.344943E-56  mag=     8.0000
   1 F= -.12251782E+04 E0= -.12251782E+04  d E =-.122518E+04  mag=     8.0000
   2 F= -.12243342E+04 E0= -.12243342E+04  d E =-.122433E+04  mag=     8.0000
   3 F= -.12252903E+04 E0= -.12252903E+04  d E =-.122529E+04  mag=     8.0000
   4 F= -.12251379E+04 E0= -.12251379E+04  d E =-.122514E+04  mag=     8.0000
   5 F= -.12253315E+04 E0= -.12253315E+04  d E =-.122533E+04  mag=     8.0000
   6 F= -.12253194E+04 E0= -.12253194E+04  d E =-.122532E+04  mag=     8.0000
   7 F= -.12253155E+04 E0= -.12253155E+04  d E =-.122532E+04  mag=     8.0000
   8 F= -.12253040E+04 E0= -.12253040E+04  d E =-.122530E+04  mag=     8.0000
   9 F= -.12252773E+04 E0= -.12252773E+04  d E =-.122528E+04  mag=     8.0000
  10 F= -.12253436E+04 E0= -.12253436E+04  d E =-.122534E+04  mag=     8.0000
  11 F= -.12253308E+04 E0= -.12253308E+04  d E =-.122533E+04  mag=     8.0000
  12 F= -.12253409E+04 E0= -.12253409E+04  d E =-.122534E+04  mag=     8.0000
  13 F= -.12253082E+04 E0= -.12253082E+04  d E =-.122531E+04  mag=     8.0000
  14 F= -.12253519E+04 E0= -.12253519E+04  d E =-.122535E+04  mag=     8.0000
  15 F= -.12253113E+04 E0= -.12253113E+04  d E =-.122531E+04  mag=     8.0000
  16 F= -.12253596E+04 E0= -.12253596E+04  d E =-.122536E+04  mag=     8.0000
  17 F= -.12253274E+04 E0= -.12253274E+04  d E =-.122533E+04  mag=     8.0000
  18 F= -.12253687E+04 E0= -.12253687E+04  d E =-.122537E+04  mag=     8.0000
  19 F= -.12253241E+04 E0= -.12253241E+04  d E =-.122532E+04  mag=     8.0000
  20 F= -.12253655E+04 E0= -.12253655E+04  d E =-.122537E+04  mag=     8.0000
  21 F= -.12253472E+04 E0= -.12253472E+04  d E =-.122535E+04  mag=     8.0000
  22 F= -.12253631E+04 E0= -.12253631E+04  d E =-.122536E+04  mag=     8.0000
  23 F= -.12253017E+04 E0= -.12253017E+04  d E =-.122530E+04  mag=     8.0000
  24 F= -.12253674E+04 E0= -.12253674E+04  d E =-.122537E+04  mag=     8.0000
  25 F= -.12253449E+04 E0= -.12253449E+04  d E =-.122534E+04  mag=     8.0000
   1 F= -.12253729E+04 E0= -.12253729E+04  d E =-.451501E-25  mag=     8.0000

       N       E                     dE             d eps       ncg     rms          rms(c)
DAV:   1    -0.122537282158E+04   -0.12254E+04   -0.21801E-03  1140   0.146E-01    0.337E-02
DAV:   2    -0.122537286763E+04   -0.46048E-04   -0.46181E-04  1020   0.122E-01    0.291E-02
DAV:   3    -0.122537289348E+04   -0.25856E-04   -0.25304E-04   930   0.709E-02
   1 F= -.12253729E+04 E0= -.12253729E+04  d E =-.451501E-25  mag=     8.0000

  free  energy   TOTEN  =     -1225.37289348 eV
  energy  without entropy=    -1225.37289348  energy(sigma->0) =    -1225.37289348
```

At this charge every ion could keep its nominal one. It started from the perfect crystal's positions, slightly shaken. In 27 steps F fell by 5.58 eV, E0 ended at −1225.3729 eV, and the largest force ended at 0.239 eV/Å. The cell's moment is 8.00 μB, against 8.00 without the defect. The relaxation and the second sampling of k took 52 min of wall time on 60 CPU cores.

Its atoms are O 1 to 64, Cr 65 to 79, Nb 80, Ag 81 to 88 and Ce 89 to 96. These are the relaxed atoms nearest to the defect, and any others that moved far, with the moments that VASP found in their spheres.

| Atom | From the defect (Å) | Offset x, y, z (Å) | Moved (Å) | Moment (μB) |
|---|---|---|---|---|
| Nb80 (the defect's) | 0.00 | 0.00 0.00 0.00 | 0.16 | 0.00 |
| O32 | 1.84 | −1.64 −0.76 0.36 | 0.29 | −0.01 |
| O13 | 1.85 | 0.60 0.81 1.55 | 0.11 | 0.00 |
| O3 | 1.87 | −0.20 1.19 −1.43 | 0.35 | 0.00 |
| O11 | 1.88 | 1.42 −1.22 −0.14 | 0.22 | −0.01 |
| O62 | 3.04 | 2.44 1.68 −0.70 | 0.06 | 0.00 |
| O8 | 3.17 | 0.52 −1.54 −2.72 | 0.05 | 0.00 |
| Ag84 | 3.21 | −2.15 0.40 −2.35 | 0.07 | 0.00 |
| Ce89 | 3.33 | 2.52 −0.81 2.03 | 0.08 | 0.98 |
| O15 | 3.45 | −0.53 −3.40 0.20 | 0.04 | 0.00 |
| O9 | 3.48 | 0.37 −2.10 2.75 | 0.05 | 0.00 |
| O36 | 3.56 | −2.60 1.59 1.85 | 0.04 | 0.00 |
| O63 | 3.62 | −1.42 3.32 0.24 | 0.00 | 0.00 |
| Ce96 | 3.71 | 0.41 3.44 −1.34 | 0.04 | 0.98 |

VASP's levels round the last filled one were these, in eV.

```
 spin component 1
 k-point     1 :       0.2300   -0.2300   -0.2920
  band No.  band energies     occupation
    394       3.2959      1.00000
    395       3.3247      1.00000
    396       3.3517      1.00000
    397       3.3770      1.00000
    398       3.4652      1.00000
    399       3.5657      1.00000
    400       5.0377      0.00000
    401       5.0829      0.00000
    402       5.1126      0.00000
    403       5.1468      0.00000
    404       5.1781      0.00000
    405       5.2183      0.00000
 spin component 2
 k-point     1 :       0.2300   -0.2300   -0.2920
  band No.  band energies     occupation
    386       3.2900      1.00000
    387       3.3225      1.00000
    388       3.3475      1.00000
    389       3.3743      1.00000
    390       3.4595      1.00000
    391       3.5614      1.00000
    392       5.0504      0.00000
    393       5.0917      0.00000
    394       5.1261      0.00000
    395       5.1576      0.00000
    396       5.1868      0.00000
    397       5.2274      0.00000
```

The mean potential at the atoms differs from the perfect cell's so that −0.016 eV is added to each, and the perfect cell's highest filled level, 3.570 eV, is taken away. The shares are from VASP's projections on the atoms.

| Spin | Band | Level (eV) | Filling | Atoms spanned | Largest shares |
|---|---|---|---|---|---|
| up | 399 | −0.02 | 1.00 | 10 | Ag84 28%, Ag87 9%, O3 6% |
| up | 400 | 1.45 | 0.00 | 13.8 | Cr72 17%, Cr65 11%, Cr69 9% |
| down | 391 | −0.02 | 1.00 | 9.1 | Ag84 30%, Ag87 9%, O3 6% |
| down | 392 | 1.46 | 0.00 | 13.7 | Cr72 18%, Cr65 11%, Cr69 8% |

VASP's potentials at the atoms were these, in eV.

```
       1 -74.8700       2 -74.9874       3 -73.9154       4 -75.1679       5 -75.0955
       6 -75.2145       7 -74.9270       8 -75.0300       9 -75.0234      10 -75.1625
      11 -73.9639      12 -75.1228      13 -73.9767      14 -75.2860      15 -75.0815
      16 -75.0923      17 -74.9152      18 -74.9303      19 -75.1603      20 -75.1562
      21 -75.1442      22 -75.2017      23 -74.9821      24 -75.0549      25 -75.0724
      26 -75.1359      27 -75.1153      28 -75.1047      29 -75.3154      30 -75.3331
      31 -75.0644      32 -73.7304      33 -75.0201      34 -74.9264      35 -75.2154
      36 -75.1290      37 -75.2316      38 -75.1029      39 -75.0159      40 -74.9010
      41 -75.1946      42 -75.0310      43 -75.1627      44 -75.0919      45 -75.3832
      46 -75.3132      47 -75.1080      48 -75.1108      49 -75.0006      50 -74.9480
      51 -75.1971      52 -75.1985      53 -75.2767      54 -75.2108      55 -74.9818
      56 -74.9463      57 -75.2100      58 -75.1277      59 -75.1381      60 -75.0989
      61 -75.3553      62 -75.3658      63 -75.0630      64 -75.1432      65-159.8715
      66-159.6402      67-159.7437      68-159.8863      69-159.8801      70-159.6710
      71-159.7027      72-159.9454      73-159.8552      74-159.7729      75-159.6150
      76-159.9128      77-159.9029      78-159.7734      79-159.7204      80 -40.9878
      81 -77.7069      82 -77.7420      83 -77.7465      84 -77.6366      85 -77.7736
      86 -77.7069      87 -77.5188      88 -77.7260      89 -83.7694      90 -83.9464
      91 -83.7372      92 -84.0619      93 -84.0935      94 -84.0237      95 -84.0929
      96 -83.8170
```

The point-charge model gives +0.177 eV for the images. Beyond 5.58 Å the 46 far atoms' potentials differ from the model's by −0.003 V, with a scatter of 0.044 V. So E_corr = 0.177 − (−1)(−0.003) = +0.173 eV.

E_defect − E_perfect = −1225.3729 − (−1218.6029) = −6.770 eV.

With the second sampling of k the same atoms gave this.

```
   1 F= -.12253641E+04 E0= -.12253641E+04  d E =-.224461E-43  mag=     8.0000
```

There the difference is −1225.3642 − (−1218.6366) = −6.728 eV. The error bar is √(0.042² + 0.044² + 0.006²), which is rounded to 0.06 eV.

Against the pure elements, with E_F = 0, E_f = −6.770 + (0.173) + (−14.532) − (−24.536) + (−1)(3.605) = −0.20 ± 0.06 eV. It becomes −0.20 + (−7.42) − (−9.86) = 2.24 eV when O-rich and −0.20 + (−5.29) − (−7.49) = 2.00 eV when O-poor.

##### Its transition levels

Only charge −1 counts as a state of its own, so no level is found.

#### The Zr-on-Ce substitute, on site Ce1

##### Charge +1

VASP printed this energy after each step of the relaxation, in eV, and then these last iterations.

```
   1 F= -.12121875E+04 E0= -.12121875E+04  d E =-.157965E-29  mag=     5.0000
   1 F= -.12143034E+04 E0= -.12143034E+04  d E =-.121430E+04  mag=     5.0000
   2 F= -.12134763E+04 E0= -.12134763E+04  d E =-.121348E+04  mag=     5.0000
   3 F= -.12145644E+04 E0= -.12145644E+04  d E =-.121456E+04  mag=     5.0000
   4 F= -.12144527E+04 E0= -.12144527E+04  d E =-.121445E+04  mag=     5.0000
   5 F= -.12147001E+04 E0= -.12147001E+04  d E =-.121470E+04  mag=     5.0000
   6 F= -.12148351E+04 E0= -.12148351E+04  d E =-.121484E+04  mag=     5.0000
   7 F= -.12145932E+04 E0= -.12145932E+04  d E =-.121459E+04  mag=     5.0000
   8 F= -.12148592E+04 E0= -.12148592E+04  d E =-.121486E+04  mag=     5.0000
   9 F= -.12148337E+04 E0= -.12148337E+04  d E =-.121483E+04  mag=     5.0000
  10 F= -.12149076E+04 E0= -.12149076E+04  d E =-.121491E+04  mag=     5.0000
  11 F= -.12148631E+04 E0= -.12148631E+04  d E =-.121486E+04  mag=     5.0000
  12 F= -.12149364E+04 E0= -.12149364E+04  d E =-.121494E+04  mag=     5.0000
  13 F= -.12149580E+04 E0= -.12149580E+04  d E =-.121496E+04  mag=     5.0000
  14 F= -.12149285E+04 E0= -.12149285E+04  d E =-.121493E+04  mag=     5.0000
  15 F= -.12149733E+04 E0= -.12149733E+04  d E =-.121497E+04  mag=     5.0000
  16 F= -.12149761E+04 E0= -.12149761E+04  d E =-.121498E+04  mag=     5.0000
  17 F= -.12149678E+04 E0= -.12149678E+04  d E =-.121497E+04  mag=     5.0000
  18 F= -.12149633E+04 E0= -.12149633E+04  d E =-.121496E+04  mag=     5.0000
  19 F= -.12149481E+04 E0= -.12149481E+04  d E =-.121495E+04  mag=     5.0000
  20 F= -.12149602E+04 E0= -.12149602E+04  d E =-.121496E+04  mag=     5.0000
  21 F= -.12149279E+04 E0= -.12149279E+04  d E =-.121493E+04  mag=     5.0000
  22 F= -.12149813E+04 E0= -.12149813E+04  d E =-.121498E+04  mag=     5.0000
  23 F= -.12149708E+04 E0= -.12149708E+04  d E =-.121497E+04  mag=     5.0000
   1 F= -.12149738E+04 E0= -.12149738E+04  d E =-.528434E-35  mag=     5.0000

       N       E                     dE             d eps       ncg     rms          rms(c)
DAV:   1    -0.121497373210E+04   -0.12150E+04   -0.13497E-03  1050   0.884E-02    0.652E-02
DAV:   2    -0.121497375384E+04   -0.21735E-04   -0.20943E-04  1020   0.787E-02    0.480E-02
DAV:   3    -0.121497376369E+04   -0.98524E-05   -0.10096E-04  1020   0.425E-02
   1 F= -.12149738E+04 E0= -.12149738E+04  d E =-.528434E-35  mag=     5.0000

  free  energy   TOTEN  =     -1214.97376369 eV
  energy  without entropy=    -1214.97376369  energy(sigma->0) =    -1214.97376369
```

At this charge every ion could keep its nominal one. It started from the perfect crystal's positions, slightly shaken. In 25 steps F fell by 2.79 eV, E0 ended at −1214.9738 eV, and the largest force ended at 0.475 eV/Å. The cell's moment is 5.00 μB, against 8.00 without the defect. The relaxation and the second sampling of k took 120 min of wall time on 60 CPU cores.

Its atoms are O 1 to 64, Cr 65 to 80, Zr 81, Ag 82 to 89 and Ce 90 to 96. These are the relaxed atoms nearest to the defect, and any others that moved far, with the moments that VASP found in their spheres.

| Atom | From the defect (Å) | Offset x, y, z (Å) | Moved (Å) | Moment (μB) |
|---|---|---|---|---|
| Zr81 (the defect's) | 0.00 | 0.00 0.00 0.00 | 0.22 | 0.00 |
| O16 | 2.10 | 1.64 0.15 −1.29 | 0.27 | 0.00 |
| O7 | 2.12 | 0.59 −1.50 1.38 | 0.13 | 0.00 |
| O5 | 2.18 | −1.05 0.84 1.72 | 0.46 | 0.00 |
| O11 | 2.19 | −1.25 0.19 −1.79 | 0.51 | 0.00 |
| O12 | 2.24 | 0.00 −1.94 −1.12 | 0.17 | 0.00 |
| O52 | 2.24 | 0.22 2.21 −0.30 | 0.46 | 0.00 |
| O17 | 2.41 | 1.75 0.81 1.45 | 0.20 | 0.00 |
| O9 | 2.44 | −2.10 −1.11 0.55 | 0.28 | 0.00 |
| Cr67 | 3.05 | −2.49 −0.07 1.76 | 0.29 | 0.00 |
| Cr65 | 3.46 | −2.64 1.19 −1.89 | 0.17 | 0.00 |
| O13 | 3.47 | −2.47 2.31 −0.76 | 0.57 | 0.00 |
| Cr66 | 3.61 | 1.18 −3.12 −1.39 | 0.09 | 0.00 |
| Cr69 | 3.64 | 3.03 0.96 −1.77 | 0.11 | 0.00 |
| O40 | 4.24 | −2.67 −0.82 3.19 | 0.33 | 0.00 |

VASP's levels round the last filled one were these, in eV.

```
 spin component 1
 k-point     1 :       0.2300   -0.2300   -0.2920
  band No.  band energies     occupation
    393       3.2526      1.00000
    394       3.2857      1.00000
    395       3.3093      1.00000
    396       3.3263      1.00000
    397       3.3823      1.00000
    398       3.5002      1.00000
    399       4.9554      0.00000
    400       5.0006      0.00000
    401       5.0280      0.00000
    402       5.0476      0.00000
    403       5.1064      0.00000
    404       5.1337      0.00000
 spin component 2
 k-point     1 :       0.2300   -0.2300   -0.2920
  band No.  band energies     occupation
    388       3.2514      1.00000
    389       3.2845      1.00000
    390       3.3078      1.00000
    391       3.3252      1.00000
    392       3.3817      1.00000
    393       3.4942      1.00000
    394       4.9597      0.00000
    395       5.0061      0.00000
    396       5.0304      0.00000
    397       5.0521      0.00000
    398       5.1083      0.00000
    399       5.1371      0.00000
```

The mean potential at the atoms differs from the perfect cell's so that +0.067 eV is added to each, and the perfect cell's highest filled level, 3.570 eV, is taken away. The shares are from VASP's projections on the atoms.

| Spin | Band | Level (eV) | Filling | Atoms spanned | Largest shares |
|---|---|---|---|---|---|
| up | 398 | 0.00 | 1.00 | 17.6 | Ag85 13%, Ag88 11%, Ag89 11% |
| up | 399 | 1.45 | 0.00 | 8.3 | Cr69 31%, Cr67 9%, Cr78 7% |
| down | 393 | −0.01 | 1.00 | 17.5 | Ag85 13%, Ag88 11%, Ag89 10% |
| down | 394 | 1.46 | 0.00 | 8.3 | Cr69 31%, Cr67 10%, Cr78 7% |

VASP's potentials at the atoms were these, in eV.

```
       1 -75.1230       2 -74.9800       3 -75.0656       4 -75.2574       5 -75.2662
       6 -75.1149       7 -75.0749       8 -74.9427       9 -75.3781      10 -75.1170
      11 -74.9264      12 -75.2556      13 -75.3873      14 -75.4330      15 -75.0183
      16 -75.1736      17 -74.9144      18 -74.8885      19 -75.3387      20 -75.0792
      21 -75.2070      22 -75.0688      23 -75.0088      24 -74.9304      25 -75.2273
      26 -75.0442      27 -75.2433      28 -75.0625      29 -75.5688      30 -75.2298
      31 -75.2552      32 -74.9974      33 -74.9546      34 -75.1105      35 -75.1736
      36 -75.1898      37 -75.1931      38 -75.2946      39 -74.9673      40 -75.1173
      41 -75.1259      42 -75.2890      43 -75.1271      44 -75.1685      45 -75.3510
      46 -75.3332      47 -75.1261      48 -74.9697      49 -74.8807      50 -74.9682
      51 -75.0153      52 -75.0353      53 -75.1231      54 -75.2009      55 -74.9334
      56 -74.9780      57 -75.0704      58 -75.1893      59 -74.9637      60 -75.0894
      61 -75.2117      62 -75.4510      63 -75.0989      64 -75.1303      65-159.7931
      66-160.0193      67-159.9034      68-159.7266      69-160.0289      70-159.8415
      71-159.7610      72-159.6706      73-159.9353      74-159.9174      75-159.7228
      76-159.8412      77-159.7951      78-159.9644      79-159.6828      80-159.7726
      81 -85.8933      82 -77.7036      83 -77.7708      84 -77.7165      85 -77.6348
      86 -77.6051      87 -77.5976      88 -77.6975      89 -77.7321      90 -84.1901
      91 -84.1038      92 -84.0305      93 -84.1008      94 -84.3334      95 -84.0409
      96 -84.1586
```

The point-charge model gives +0.177 eV for the images. Beyond 5.58 Å the 44 far atoms' potentials differ from the model's by +0.102 V, with a scatter of 0.067 V. So E_corr = 0.177 − (+1)(0.102) = +0.075 eV.

E_defect − E_perfect = −1214.9738 − (−1218.6029) = 3.629 eV.

With the second sampling of k the same atoms gave this.

```
   1 F= -.12149721E+04 E0= -.12149721E+04  d E =-.426868E-43  mag=     5.0000
```

There the difference is −1214.9722 − (−1218.6366) = 3.664 eV. The error bar is √(0.035² + 0.067² + 0.013²), which is rounded to 0.08 eV.

Against the pure elements, with E_F = 0, E_f = 3.629 + (0.075) + (−28.738) − (−22.533) + (+1)(3.605) = 1.10 ± 0.08 eV. It becomes 1.10 + (−12.06) − (−11.62) = 0.67 eV when O-rich and 1.10 + (−9.72) − (−9.73) = 1.11 eV when O-poor.

##### Charge 0

VASP printed this energy after each step of the relaxation, in eV, and then these last iterations.

```
   1 F= -.12065162E+04 E0= -.12065162E+04  d E =-.410333E-05  mag=     6.0000
   1 F= -.12095410E+04 E0= -.12095410E+04  d E =-.120954E+04  mag=     6.0000
   2 F= -.12089230E+04 E0= -.12089230E+04  d E =-.120892E+04  mag=     6.0000
   3 F= -.12097646E+04 E0= -.12097646E+04  d E =-.120976E+04  mag=     6.0000
   4 F= -.12094223E+04 E0= -.12094223E+04  d E =-.120942E+04  mag=     6.0000
   5 F= -.12098934E+04 E0= -.12098934E+04  d E =-.120989E+04  mag=     6.0000
   6 F= -.12097560E+04 E0= -.12097560E+04  d E =-.120976E+04  mag=     6.0000
   7 F= -.12099326E+04 E0= -.12099326E+04  d E =-.120993E+04  mag=     6.0000
   8 F= -.12097679E+04 E0= -.12097679E+04  d E =-.120977E+04  mag=     6.0000
   9 F= -.12099424E+04 E0= -.12099424E+04  d E =-.120994E+04  mag=     6.0000
  10 F= -.12098884E+04 E0= -.12098884E+04  d E =-.120989E+04  mag=     6.0000
  11 F= -.12099609E+04 E0= -.12099609E+04  d E =-.120996E+04  mag=     6.0000
  12 F= -.12099017E+04 E0= -.12099017E+04  d E =-.120990E+04  mag=     6.0000
  13 F= -.12099683E+04 E0= -.12099683E+04  d E =-.120997E+04  mag=     6.0000
  14 F= -.12099292E+04 E0= -.12099292E+04  d E =-.120993E+04  mag=     6.0000
  15 F= -.12099878E+04 E0= -.12099878E+04  d E =-.120999E+04  mag=     6.0000
  16 F= -.12099587E+04 E0= -.12099587E+04  d E =-.120996E+04  mag=     6.0000
  17 F= -.12099969E+04 E0= -.12099969E+04  d E =-.121000E+04  mag=     6.0000
  18 F= -.12099665E+04 E0= -.12099665E+04  d E =-.120997E+04  mag=     6.0000
  19 F= -.12099952E+04 E0= -.12099952E+04  d E =-.121000E+04  mag=     6.0000
  20 F= -.12099658E+04 E0= -.12099658E+04  d E =-.120997E+04  mag=     6.0000
  21 F= -.12099968E+04 E0= -.12099968E+04  d E =-.121000E+04  mag=     6.0000
  22 F= -.12099829E+04 E0= -.12099829E+04  d E =-.120998E+04  mag=     6.0000
  23 F= -.12099849E+04 E0= -.12099849E+04  d E =-.120998E+04  mag=     6.0000
  24 F= -.12099569E+04 E0= -.12099569E+04  d E =-.120996E+04  mag=     6.0000
   1 F= -.12099961E+04 E0= -.12099961E+04  d E =-.140576E-23  mag=     6.0000

       N       E                     dE             d eps       ncg     rms          rms(c)
DAV:   1    -0.120999597749E+04   -0.12100E+04   -0.54103E-03  1425   0.187E-01    0.400E-02
DAV:   2    -0.120999605151E+04   -0.74019E-04   -0.72718E-04   990   0.148E-01    0.391E-02
DAV:   3    -0.120999608748E+04   -0.35970E-04   -0.35426E-04   930   0.857E-02
   1 F= -.12099961E+04 E0= -.12099961E+04  d E =-.140576E-23  mag=     6.0000

  free  energy   TOTEN  =     -1209.99608748 eV
  energy  without entropy=    -1209.99608748  energy(sigma->0) =    -1209.99608748
```

It has 1 electron more than the nominal charges would give. It started from PET-OMat's structure, with the bonds round one or two ions bent to hold the extra charge, slightly shaken. In 26 steps F fell by 3.48 eV, E0 ended at −1209.9961 eV, and the largest force ended at 0.378 eV/Å. The cell's moment is 6.00 μB, against 8.00 without the defect. The relaxation and the second sampling of k took 70 min of wall time on 60 CPU cores.

Its atoms are O 1 to 64, Cr 65 to 80, Zr 81, Ag 82 to 89 and Ce 90 to 96. These are the relaxed atoms nearest to the defect, and any others that moved far, with the moments that VASP found in their spheres.

| Atom | From the defect (Å) | Offset x, y, z (Å) | Moved (Å) | Moment (μB) |
|---|---|---|---|---|
| Zr81 (the defect's) | 0.00 | 0.00 0.00 0.00 | 0.30 | −0.02 |
| O11 | 2.10 | −0.90 −0.26 −1.88 | 0.21 | −0.01 |
| O16 | 2.14 | 1.88 0.03 −1.03 | 0.37 | 0.00 |
| O13 | 2.23 | −1.68 1.42 −0.35 | 0.26 | −0.01 |
| O52 | 2.24 | 0.74 2.11 −0.06 | 0.29 | 0.00 |
| O5 | 2.26 | −0.77 0.68 2.02 | 0.32 | 0.00 |
| O7 | 2.28 | 0.86 −1.45 1.53 | 0.39 | 0.00 |
| O9 | 2.31 | −1.83 −1.21 0.72 | 0.24 | 0.00 |
| O12 | 2.37 | 0.31 −2.17 −0.89 | 0.15 | 0.00 |
| Cr67 | 2.97 | −2.19 −0.21 2.00 | 0.20 | 0.00 |
| Cr65 | 3.06 | −2.33 0.79 −1.81 | 0.12 | −0.92 |
| O17 | 3.09 | 2.26 0.84 1.93 | 0.23 | 0.00 |
| Cr78 | 3.55 | 0.59 3.27 −1.26 | 0.10 | 0.00 |
| Cr69 | 3.70 | 3.30 0.76 −1.50 | 0.24 | 0.00 |
| Ag88 | 4.25 | −2.83 3.02 0.99 | 0.30 | 0.00 |
| O34 | 5.04 | 2.06 −3.34 3.16 | 0.33 | 0.00 |

VASP's levels round the last filled one were these, in eV.

```
 spin component 1
 k-point     1 :       0.2300   -0.2300   -0.2920
  band No.  band energies     occupation
    394       3.2690      1.00000
    395       3.2773      1.00000
    396       3.3134      1.00000
    397       3.3797      1.00000
    398       3.4142      1.00000
    399       3.5287      1.00000
    400       4.9659      0.00000
    401       5.0178      0.00000
    402       5.0614      0.00000
    403       5.1121      0.00000
    404       5.1239      0.00000
    405       5.1534      0.00000
 spin component 2
 k-point     1 :       0.2300   -0.2300   -0.2920
  band No.  band energies     occupation
    388       3.2733      1.00000
    389       3.3102      1.00000
    390       3.3753      1.00000
    391       3.4089      1.00000
    392       3.5183      1.00000
    393       4.3173      1.00000
    394       4.9684      0.00000
    395       5.0282      0.00000
    396       5.0640      0.00000
    397       5.1167      0.00000
    398       5.1262      0.00000
    399       5.1345      0.00000
```

The mean potential at the atoms differs from the perfect cell's so that +0.025 eV is added to each, and the perfect cell's highest filled level, 3.570 eV, is taken away. The shares are from VASP's projections on the atoms.

| Spin | Band | Level (eV) | Filling | Atoms spanned | Largest shares |
|---|---|---|---|---|---|
| up | 399 | −0.02 | 1.00 | 11.1 | Ag89 25%, Ag85 13%, Ag86 5% |
| up | 400 | 1.42 | 0.00 | 8.1 | Cr69 27%, Cr78 18%, Cr67 11% |
| down | 393 | 0.77 | 1.00 | 2.4 | Cr65 63%, O13 9%, O11 5% |
| down | 394 | 1.42 | 0.00 | 8.4 | Cr69 26%, Cr78 17%, Cr67 11% |

E_defect − E_perfect = −1209.9961 − (−1218.6029) = 8.607 eV.

With the second sampling of k the same atoms gave this.

```
   1 F= -.12099588E+04 E0= -.12099588E+04  d E =-.378506E-22  mag=     6.0000
```

There the difference is −1209.9588 − (−1218.6366) = 8.678 eV. The error bar is √(0.071² + 0.007²), which is rounded to 0.07 eV.

Against the pure elements, with E_F = 0, E_f = 8.607 + (−28.738) − (−22.533) = 2.40 ± 0.07 eV. It becomes 2.40 + (−12.06) − (−11.62) = 1.96 eV when O-rich and 2.40 + (−9.72) − (−9.73) = 2.41 eV when O-poor.

##### Charge −1

VASP printed this energy after each step of the relaxation, in eV, and then these last iterations.

```
   1 F= -.12049439E+04 E0= -.12049400E+04  d E =-.779264E-02  mag=     5.0000
   1 F= -.12048539E+04 E0= -.12048538E+04  d E =-.120485E+04  mag=     5.0000
   2 F= -.12049924E+04 E0= -.12049912E+04  d E =-.120499E+04  mag=     5.0000
   3 F= -.12050147E+04 E0= -.12050147E+04  d E =-.120501E+04  mag=     5.0000
   4 F= -.12050185E+04 E0= -.12050185E+04  d E =-.120502E+04  mag=     5.0000
   5 F= -.12050181E+04 E0= -.12050181E+04  d E =-.120502E+04  mag=     5.0000
   6 F= -.12050037E+04 E0= -.12050037E+04  d E =-.120500E+04  mag=     5.0000
   7 F= -.12049895E+04 E0= -.12049895E+04  d E =-.120499E+04  mag=     5.0000
   8 F= -.12049969E+04 E0= -.12049969E+04  d E =-.120500E+04  mag=     5.0000
   9 F= -.12049514E+04 E0= -.12049514E+04  d E =-.120495E+04  mag=     5.0000
  10 F= -.12050518E+04 E0= -.12050518E+04  d E =-.120505E+04  mag=     5.0000
  11 F= -.12049779E+04 E0= -.12049779E+04  d E =-.120498E+04  mag=     5.0000
  12 F= -.12050708E+04 E0= -.12050708E+04  d E =-.120507E+04  mag=     5.0000
  13 F= -.12050462E+04 E0= -.12050462E+04  d E =-.120505E+04  mag=     5.0000
  14 F= -.12050722E+04 E0= -.12050722E+04  d E =-.120507E+04  mag=     5.0000
  15 F= -.12050611E+04 E0= -.12050611E+04  d E =-.120506E+04  mag=     5.0000
  16 F= -.12050663E+04 E0= -.12050663E+04  d E =-.120507E+04  mag=     5.0000
  17 F= -.12050484E+04 E0= -.12050484E+04  d E =-.120505E+04  mag=     5.0000
  18 F= -.12050632E+04 E0= -.12050632E+04  d E =-.120506E+04  mag=     5.0000
  19 F= -.12050273E+04 E0= -.12050273E+04  d E =-.120503E+04  mag=     5.0000
   1 F= -.12050701E+04 E0= -.12050701E+04  d E =-.266317E-11  mag=     5.0000

       N       E                     dE             d eps       ncg     rms          rms(c)
DAV:   1    -0.120507007180E+04   -0.12051E+04   -0.50256E-03  1155   0.212E-01    0.366E-01
DAV:   2    -0.120507011580E+04   -0.43998E-04   -0.86020E-04  1020   0.164E-01    0.338E-01
DAV:   3    -0.120507013781E+04   -0.22011E-04   -0.49310E-04  1020   0.100E-01
   1 F= -.12050701E+04 E0= -.12050701E+04  d E =-.266317E-11  mag=     5.0000

  free  energy   TOTEN  =     -1205.07013781 eV
  energy  without entropy=    -1205.07013781  energy(sigma->0) =    -1205.07013781
```

It has 2 electrons more than the nominal charges would give. It started from the neutral state's atoms. In 21 steps F fell by 0.13 eV, E0 ended at −1205.0701 eV, and the largest force ended at 0.438 eV/Å. The cell's moment is 5.00 μB, against 8.00 without the defect. The relaxation and the second sampling of k took 63 min of wall time on 60 CPU cores.

Its atoms are O 1 to 64, Cr 65 to 80, Zr 81, Ag 82 to 89 and Ce 90 to 96. These are the relaxed atoms nearest to the defect, and any others that moved far, with the moments that VASP found in their spheres.

| Atom | From the defect (Å) | Offset x, y, z (Å) | Moved (Å) | Moment (μB) |
|---|---|---|---|---|
| Zr81 (the defect's) | 0.00 | 0.00 0.00 0.00 | 0.30 | −0.04 |
| O16 | 2.04 | 1.79 0.05 −0.98 | 0.41 | 0.02 |
| O11 | 2.12 | −0.96 −0.28 −1.87 | 0.18 | −0.01 |
| O13 | 2.27 | −1.70 1.46 −0.35 | 0.26 | −0.01 |
| O5 | 2.29 | −0.78 0.69 2.03 | 0.35 | 0.00 |
| O7 | 2.29 | 0.82 −1.45 1.58 | 0.38 | 0.00 |
| O52 | 2.30 | 0.73 2.18 0.02 | 0.24 | 0.02 |
| O12 | 2.36 | 0.26 −2.19 −0.84 | 0.14 | 0.00 |
| O9 | 2.36 | −1.88 −1.22 0.76 | 0.22 | 0.00 |
| Cr67 | 3.00 | −2.21 −0.20 2.03 | 0.22 | −0.03 |
| Cr65 | 3.07 | −2.36 0.80 −1.80 | 0.14 | −0.91 |
| O17 | 3.14 | 2.24 0.85 2.04 | 0.26 | 0.00 |
| Cr78 | 3.57 | 0.56 3.32 −1.19 | 0.08 | −0.16 |
| Cr69 | 3.66 | 3.25 0.78 −1.48 | 0.23 | −0.73 |
| Ag88 | 4.27 | −2.82 3.04 1.01 | 0.34 | 0.00 |
| O34 | 5.04 | 2.03 −3.32 3.20 | 0.33 | 0.00 |

VASP's levels round the last filled one were these, in eV.

```
 spin component 1
 k-point     1 :       0.2300   -0.2300   -0.2920
  band No.  band energies     occupation
    394       3.2509      1.00000
    395       3.2781      1.00000
    396       3.3282      1.00000
    397       3.3669      1.00000
    398       3.4538      1.00000
    399       3.5257      1.00000
    400       5.0030      0.00000
    401       5.0713      0.00000
    402       5.1201      0.00000
    403       5.1433      0.00000
    404       5.1689      0.00000
    405       5.2014      0.00000
 spin component 2
 k-point     1 :       0.2300   -0.2300   -0.2920
  band No.  band energies     occupation
    389       3.3200      1.00000
    390       3.3629      1.00000
    391       3.4390      1.00000
    392       3.5156      1.00000
    393       4.3452      1.00000
    394       4.7854      1.00000
    395       4.9977      0.00000
    396       5.0401      0.00000
    397       5.0884      0.00000
    398       5.1082      0.00000
    399       5.1303      0.00000
    400       5.1480      0.00000
```

The mean potential at the atoms differs from the perfect cell's so that −0.017 eV is added to each, and the perfect cell's highest filled level, 3.570 eV, is taken away. The shares are from VASP's projections on the atoms.

| Spin | Band | Level (eV) | Filling | Atoms spanned | Largest shares |
|---|---|---|---|---|---|
| up | 399 | −0.06 | 1.00 | 12.5 | Ag89 19%, Ag83 18%, Ag85 5% |
| up | 400 | 1.42 | 0.00 | 10.8 | Cr73 22%, Cr77 11%, Cr66 11% |
| down | 393 | 0.76 | 1.00 | 2.4 | Cr65 63%, O13 9%, O11 5% |
| down | 394 | 1.20 | 1.00 | 3.9 | Cr69 48%, Cr78 10%, O29 5% |
| down | 395 | 1.41 | 0.00 | 10 | Cr73 25%, Cr66 14%, Cr70 8% |

VASP's potentials at the atoms were these, in eV.

```
       1 -74.9673       2 -74.9592       3 -74.7233       4 -75.1452       5 -75.1803
       6 -75.1502       7 -74.9018       8 -75.0402       9 -75.1970      10 -75.1639
      11 -74.4951      12 -75.1899      13 -74.4541      14 -75.3231      15 -75.1393
      16 -74.5141      17 -74.7875      18 -74.9698      19 -74.6811      20 -75.1942
      21 -74.9862      22 -75.1513      23 -75.0103      24 -75.0857      25 -74.8553
      26 -75.1019      27 -74.4620      28 -75.1058      29 -74.7404      30 -75.3577
      31 -75.1626      32 -74.6790      33 -74.9900      34 -74.8936      35 -75.3123
      36 -75.1772      37 -75.2298      38 -75.1637      39 -74.9558      40 -75.0286
      41 -75.1913      42 -75.1386      43 -75.2381      44 -75.1892      45 -75.4278
      46 -75.3870      47 -74.9997      48 -75.1587      49 -75.0320      50 -74.9910
      51 -75.2249      52 -75.0367      53 -75.2788      54 -75.1887      55 -74.9954
      56 -74.7685      57 -75.2425      58 -75.1803      59 -75.1674      60 -74.9807
      61 -75.4415      62 -75.3032      63 -75.1594      64 -75.1953      65-158.5695
      66-159.9022      67-159.7807      68-159.7163      69-158.7356      70-159.9250
      71-159.4713      72-159.7245      73-159.9997      74-159.9305      75-159.7598
      76-159.6999      77-159.9617      78-159.7211      79-159.8050      80-159.7459
      81 -85.5943      82 -77.7665      83 -77.7151      84 -77.6942      85 -77.7301
      86 -77.5813      87 -77.6754      88 -77.5993      89 -77.7920      90 -84.0485
      91 -83.8653      92 -84.0756      93 -84.1659      94 -84.3306      95 -84.1601
      96 -84.0267
```

The point-charge model gives +0.177 eV for the images. Beyond 5.58 Å the 43 far atoms' potentials differ from the model's by +0.038 V, with a scatter of 0.066 V. So E_corr = 0.177 − (−1)(0.038) = +0.215 eV.

E_defect − E_perfect = −1205.0701 − (−1218.6029) = 13.533 eV.

With the second sampling of k the same atoms gave this.

```
   1 F= -.12050910E+04 E0= -.12050910E+04  d E =-.580318E-12  mag=     5.0000
```

There the difference is −1205.0910 − (−1218.6366) = 13.546 eV. The error bar is √(0.013² + 0.066² + 0.008²), which is rounded to 0.07 eV.

Against the pure elements, with E_F = 0, E_f = 13.533 + (0.215) + (−28.738) − (−22.533) + (−1)(3.605) = 3.94 ± 0.07 eV. It becomes 3.94 + (−12.06) − (−11.62) = 3.50 eV when O-rich and 3.94 + (−9.72) − (−9.73) = 3.95 eV when O-poor.

##### Its transition levels

Its lowest states cross where E_F = (2.40 − (1.10))/1 = 1.30 eV, from +1 to 0.

#### The H interstitial, from void 8

##### Charge +1

VASP printed this energy after each step of the relaxation, in eV, and then these last iterations.

```
   1 F= -.12245825E+04 E0= -.12245788E+04  d E =-.741825E-02  mag=     8.0000
   1 F= -.12262962E+04 E0= -.12262962E+04  d E =-.122630E+04  mag=     8.0000
   2 F= -.12257225E+04 E0= -.12257225E+04  d E =-.122572E+04  mag=     8.0000
   3 F= -.12267284E+04 E0= -.12267284E+04  d E =-.122673E+04  mag=     8.0000
   4 F= -.12263911E+04 E0= -.12263911E+04  d E =-.122639E+04  mag=     8.0000
   5 F= -.12268739E+04 E0= -.12268739E+04  d E =-.122687E+04  mag=     8.0000
   6 F= -.12266787E+04 E0= -.12266787E+04  d E =-.122668E+04  mag=     8.0000
   7 F= -.12269074E+04 E0= -.12269074E+04  d E =-.122691E+04  mag=     8.0000
   8 F= -.12267293E+04 E0= -.12267293E+04  d E =-.122673E+04  mag=     8.0000
   9 F= -.12269360E+04 E0= -.12269360E+04  d E =-.122694E+04  mag=     8.0000
  10 F= -.12268347E+04 E0= -.12268347E+04  d E =-.122683E+04  mag=     8.0000
  11 F= -.12269343E+04 E0= -.12269343E+04  d E =-.122693E+04  mag=     8.0000
  12 F= -.12268705E+04 E0= -.12268705E+04  d E =-.122687E+04  mag=     8.0000
  13 F= -.12269504E+04 E0= -.12269504E+04  d E =-.122695E+04  mag=     8.0000
  14 F= -.12268624E+04 E0= -.12268624E+04  d E =-.122686E+04  mag=     8.0000
  15 F= -.12269583E+04 E0= -.12269583E+04  d E =-.122696E+04  mag=     8.0000
  16 F= -.12269231E+04 E0= -.12269231E+04  d E =-.122692E+04  mag=     8.0000
  17 F= -.12269609E+04 E0= -.12269609E+04  d E =-.122696E+04  mag=     8.0000
  18 F= -.12269340E+04 E0= -.12269340E+04  d E =-.122693E+04  mag=     8.0000
  19 F= -.12269612E+04 E0= -.12269612E+04  d E =-.122696E+04  mag=     8.0000
  20 F= -.12269330E+04 E0= -.12269330E+04  d E =-.122693E+04  mag=     8.0000
  21 F= -.12269612E+04 E0= -.12269612E+04  d E =-.122696E+04  mag=     8.0000
  22 F= -.12269463E+04 E0= -.12269463E+04  d E =-.122695E+04  mag=     8.0000
   1 F= -.12269492E+04 E0= -.12269492E+04  d E =-.187999E-31  mag=     8.0000

       N       E                     dE             d eps       ncg     rms          rms(c)
DAV:   1    -0.122694916044E+04   -0.12269E+04   -0.18147E-03  1065   0.125E-01    0.594E-02
DAV:   2    -0.122694917890E+04   -0.18464E-04   -0.18611E-04  1020   0.749E-02    0.554E-02
DAV:   3    -0.122694918987E+04   -0.10964E-04   -0.99590E-05  1020   0.459E-02
   1 F= -.12269492E+04 E0= -.12269492E+04  d E =-.187999E-31  mag=     8.0000

  free  energy   TOTEN  =     -1226.94918987 eV
  energy  without entropy=    -1226.94918987  energy(sigma->0) =    -1226.94918987
```

At this charge every ion could keep its nominal one. It started from PET-OMat's structure, slightly shaken. In 24 steps F fell by 2.37 eV, E0 ended at −1226.9492 eV, and the largest force ended at 0.397 eV/Å. The cell's moment is 8.00 μB, against 8.00 without the defect. The relaxation and the second sampling of k took 69 min of wall time on 60 CPU cores.

Its atoms are H 1, O 2 to 65, Cr 66 to 81, Ag 82 to 89 and Ce 90 to 97. These are the relaxed atoms nearest to the defect, and any others that moved far, with the moments that VASP found in their spheres.

| Atom | From the defect (Å) | Offset x, y, z (Å) | Moved (Å) | Moment (μB) |
|---|---|---|---|---|
| H1 (the defect's) | 0.00 | 0.00 0.00 0.00 |  | 0.00 |
| O27 | 1.00 | −0.54 −0.28 −0.79 | 0.15 | 0.00 |
| O33 | 1.74 | 0.40 0.93 1.41 | 0.22 | 0.00 |
| O16 | 2.44 | 1.23 −1.67 1.28 | 0.12 | 0.00 |
| Cr73 | 2.53 | −0.09 −1.34 −2.15 | 0.02 | 0.01 |
| Ag85 | 2.68 | −0.30 2.31 −1.34 | 0.23 | 0.00 |
| O9 | 2.73 | 2.21 0.07 −1.60 | 0.19 | 0.00 |
| O29 | 2.74 | −1.36 −1.36 1.95 | 0.05 | 0.00 |
| Cr66 | 2.81 | 1.82 1.76 1.22 | 0.09 | 0.00 |
| O28 | 2.97 | −2.73 0.65 0.97 | 0.04 | 0.00 |
| Cr71 | 2.98 | −0.15 −2.46 1.66 | 0.07 | 0.00 |
| Ce93 | 3.17 | −2.73 −1.60 −0.16 | 0.13 | 0.97 |
| O4 | 3.20 | 1.62 2.76 −0.07 | 0.10 | 0.00 |
| O19 | 3.23 | 1.12 −2.38 −1.87 | 0.16 | 0.00 |

VASP's levels round the last filled one were these, in eV.

```
 spin component 1
 k-point     1 :       0.2300   -0.2300   -0.2920
  band No.  band energies     occupation
    395       3.3348      1.00000
    396       3.3721      1.00000
    397       3.4162      1.00000
    398       3.4308      1.00000
    399       3.5073      1.00000
    400       3.6084      1.00000
    401       4.7350      0.00000
    402       4.8738      0.00000
    403       5.0998      0.00000
    404       5.1277      0.00000
    405       5.1752      0.00000
    406       5.2075      0.00000
 spin component 2
 k-point     1 :       0.2300   -0.2300   -0.2920
  band No.  band energies     occupation
    387       3.3316      1.00000
    388       3.3677      1.00000
    389       3.4148      1.00000
    390       3.4281      1.00000
    391       3.5052      1.00000
    392       3.5987      1.00000
    393       4.7485      0.00000
    394       4.8853      0.00000
    395       5.1089      0.00000
    396       5.1387      0.00000
    397       5.1834      0.00000
    398       5.2138      0.00000
```

The mean potential at the atoms differs from the perfect cell's so that +0.002 eV is added to each, and the perfect cell's highest filled level, 3.570 eV, is taken away. The shares are from VASP's projections on the atoms.

| Spin | Band | Level (eV) | Filling | Atoms spanned | Largest shares |
|---|---|---|---|---|---|
| up | 400 | 0.04 | 1.00 | 11.6 | Ag89 25%, Ag86 7%, Ag84 7% |
| up | 401 | 1.17 | 0.00 | 2.5 | Cr73 62%, O23 10%, O19 6% |
| up | 402 | 1.31 | 0.00 | 2.9 | Cr73 57%, O56 8%, O19 7% |
| down | 392 | 0.03 | 1.00 | 11 | Ag89 26%, Ag84 7%, Ag86 7% |
| down | 393 | 1.18 | 0.00 | 2.5 | Cr73 62%, O23 10%, O19 6% |
| down | 394 | 1.32 | 0.00 | 2.9 | Cr73 57%, O56 8%, O19 7% |

VASP's potentials at the atoms were these, in eV.

```
       1 -37.4819       2 -74.8520       3 -74.8596       4 -75.2030       5 -75.0919
       6 -75.0831       7 -75.0681       8 -74.9071       9 -74.8532      10 -75.0127
      11 -74.9912      12 -75.1515      13 -75.0764      14 -75.4201      15 -75.2906
      16 -75.0910      17 -74.9075      18 -74.7520      19 -75.7225      20 -74.9713
      21 -75.1505      22 -74.9875      23 -75.7056      24 -74.8194      25 -74.9204
      26 -74.9098      27 -76.0095      28 -74.9406      29 -75.1109      30 -75.1878
      31 -75.3270      32 -75.0432      33 -75.1217      34 -74.8992      35 -74.9024
      36 -75.0804      37 -75.0658      38 -75.1325      39 -75.0893      40 -74.9137
      41 -74.8532      42 -75.0393      43 -75.0786      44 -75.0200      45 -75.0175
      46 -75.2213      47 -75.2547      48 -74.9310      49 -75.0507      50 -74.8649
      51 -74.7930      52 -75.1231      53 -75.0299      54 -75.1026      55 -75.0208
      56 -75.5168      57 -74.7742      58 -75.0363      59 -74.9649      60 -75.0710
      61 -75.0098      62 -75.3017      63 -75.2094      64 -75.0163      65 -75.0017
      66-159.9627      67-159.8521      68-159.6272      69-159.6317      70-159.7317
      71-159.8987      72-159.5370      73-160.2228      74-159.8058      75-159.8249
      76-159.6499      77-159.6279      78-159.8725      79-159.7794      80-159.6576
      81-159.5686      82 -77.5829      83 -77.5388      84 -77.5313      85 -77.7227
      86 -77.5875      87 -77.7081      88 -77.7642      89 -77.5452      90 -83.9273
      91 -84.0521      92 -84.0069      93 -84.0738      94 -83.9991      95 -83.9241
      96 -83.9704      97 -83.9397
```

The point-charge model gives +0.177 eV for the images. Beyond 5.58 Å the 39 far atoms' potentials differ from the model's by −0.001 V, with a scatter of 0.057 V. So E_corr = 0.177 − (+1)(−0.001) = +0.178 eV.

E_defect − E_perfect = −1226.9492 − (−1218.6029) = −8.346 eV.

With the second sampling of k the same atoms gave this.

```
   1 F= -.12269216E+04 E0= -.12269216E+04  d E =-.497370E-30  mag=     8.0000
```

There the difference is −1226.9216 − (−1218.6366) = −8.285 eV. The error bar is √(0.061² + 0.057² + 0.018²), which is rounded to 0.09 eV.

Against the pure elements, with E_F = 0, E_f = −8.346 + (0.178) − (−3.410) + (+1)(3.605) = −1.15 ± 0.09 eV. It becomes −1.15 − (−1.62) = 0.47 eV when O-rich and −1.15 − (−1.15) = −0.01 eV when O-poor.

##### Charge 0

VASP printed this energy after each step of the relaxation, in eV, and then these last iterations.

```
   1 F= -.12210028E+04 E0= -.12210028E+04  d E =-.272315E-17  mag=     7.0000
   1 F= -.12211588E+04 E0= -.12211586E+04  d E =-.122116E+04  mag=     7.0000
   2 F= -.12208207E+04 E0= -.12208207E+04  d E =-.122082E+04  mag=     7.0000
   3 F= -.12219552E+04 E0= -.12219552E+04  d E =-.122196E+04  mag=     7.0000
   4 F= -.12213568E+04 E0= -.12213568E+04  d E =-.122136E+04  mag=     7.0000
   5 F= -.12222265E+04 E0= -.12222265E+04  d E =-.122223E+04  mag=     7.0000
   6 F= -.12214492E+04 E0= -.12214492E+04  d E =-.122145E+04  mag=     7.0000
   7 F= -.12222954E+04 E0= -.12222954E+04  d E =-.122230E+04  mag=     7.0000
   8 F= -.12220092E+04 E0= -.12220092E+04  d E =-.122201E+04  mag=     7.0000
   9 F= -.12223316E+04 E0= -.12223316E+04  d E =-.122233E+04  mag=     7.0000
  10 F= -.12221127E+04 E0= -.12221127E+04  d E =-.122211E+04  mag=     7.0000
  11 F= -.12223490E+04 E0= -.12223490E+04  d E =-.122235E+04  mag=     7.0000
  12 F= -.12222818E+04 E0= -.12222818E+04  d E =-.122228E+04  mag=     7.0000
  13 F= -.12223451E+04 E0= -.12223451E+04  d E =-.122235E+04  mag=     7.0000
  14 F= -.12223271E+04 E0= -.12223271E+04  d E =-.122233E+04  mag=     7.0000
  15 F= -.12223308E+04 E0= -.12223308E+04  d E =-.122233E+04  mag=     7.0000
  16 F= -.12223176E+04 E0= -.12223176E+04  d E =-.122232E+04  mag=     7.0000
  17 F= -.12223261E+04 E0= -.12223261E+04  d E =-.122233E+04  mag=     7.0000
  18 F= -.12223009E+04 E0= -.12223009E+04  d E =-.122230E+04  mag=     7.0000
   1 F= -.12223329E+04 E0= -.12223329E+04  d E =-.559084E-17  mag=     7.0000
   1 F= -.12223702E+04 E0= -.12223702E+04  d E =-.344350E-26  mag=     7.0000

       N       E                     dE             d eps       ncg     rms          rms(c)
DAV:   1    -0.122237005752E+04   -0.12224E+04   -0.49172E-03  1350   0.215E-01    0.391E-02
DAV:   2    -0.122237012520E+04   -0.67678E-04   -0.66860E-04   945   0.145E-01    0.361E-02
DAV:   3    -0.122237016159E+04   -0.36390E-04   -0.35463E-04   930   0.892E-02
   1 F= -.12223702E+04 E0= -.12223702E+04  d E =-.344350E-26  mag=     7.0000

  free  energy   TOTEN  =     -1222.37016159 eV
  energy  without entropy=    -1222.37016159  energy(sigma->0) =    -1222.37016159
```

It has 1 electron more than the nominal charges would give. It started from PET-OMat's structure, with the bonds round one or two ions bent to hold the extra charge, slightly shaken. In 21 steps F fell by 1.37 eV, E0 ended at −1222.3702 eV, and the largest force ended at 0.341 eV/Å. The relaxation hadn't ended, with about 0.11 eV still to gain, so the energy is an upper bound. The cell's moment is 7.00 μB, against 8.00 without the defect. The relaxation and the second sampling of k took 69 min of wall time on 60 CPU cores.

Its atoms are H 1, O 2 to 65, Cr 66 to 81, Ag 82 to 89 and Ce 90 to 97. These are the relaxed atoms nearest to the defect, and any others that moved far, with the moments that VASP found in their spheres.

| Atom | From the defect (Å) | Offset x, y, z (Å) | Moved (Å) | Moment (μB) |
|---|---|---|---|---|
| H1 (the defect's) | 0.00 | 0.00 0.00 0.00 |  | 0.00 |
| O27 | 0.98 | −0.59 −0.27 −0.75 | 0.15 | −0.01 |
| O33 | 1.82 | 0.36 0.94 1.52 | 0.15 | 0.00 |
| O16 | 2.50 | 1.22 −1.69 1.38 | 0.05 | 0.00 |
| Cr73 | 2.51 | 0.00 −1.31 −2.14 | 0.15 | −0.89 |
| Ag85 | 2.60 | −0.36 2.25 −1.26 | 0.18 | 0.00 |
| O9 | 2.67 | 2.15 0.11 −1.57 | 0.15 | 0.00 |
| O29 | 2.77 | −1.38 −1.35 1.99 | 0.02 | 0.00 |
| Cr66 | 2.80 | 1.77 1.74 1.28 | 0.07 | 0.00 |
| Cr71 | 3.03 | −0.18 −2.47 1.75 | 0.04 | 0.00 |
| O28 | 3.03 | −2.78 0.65 1.03 | 0.02 | 0.00 |
| Ce93 | 3.13 | −2.69 −1.58 −0.21 | 0.06 | 0.97 |
| O4 | 3.16 | 1.55 2.75 0.00 | 0.08 | 0.00 |
| O19 | 3.18 | 1.18 −2.40 −1.72 | 0.12 | 0.04 |

VASP's levels round the last filled one were these, in eV.

```
 spin component 1
 k-point     1 :       0.2300   -0.2300   -0.2920
  band No.  band energies     occupation
    395       3.3564      1.00000
    396       3.3877      1.00000
    397       3.4049      1.00000
    398       3.4504      1.00000
    399       3.5214      1.00000
    400       3.6281      1.00000
    401       5.0781      0.00000
    402       5.1421      0.00000
    403       5.1572      0.00000
    404       5.1944      0.00000
    405       5.2205      0.00000
    406       5.2592      0.00000
 spin component 2
 k-point     1 :       0.2300   -0.2300   -0.2920
  band No.  band energies     occupation
    388       3.3712      1.00000
    389       3.3936      1.00000
    390       3.4321      1.00000
    391       3.4991      1.00000
    392       3.5989      1.00000
    393       4.4498      1.00000
    394       5.0782      0.00000
    395       5.1334      0.00000
    396       5.1559      0.00000
    397       5.1683      0.00000
    398       5.2119      0.00000
    399       5.2555      0.00000
```

The mean potential at the atoms differs from the perfect cell's so that −0.041 eV is added to each, and the perfect cell's highest filled level, 3.570 eV, is taken away. The shares are from VASP's projections on the atoms.

| Spin | Band | Level (eV) | Filling | Atoms spanned | Largest shares |
|---|---|---|---|---|---|
| up | 400 | 0.02 | 1.00 | 12.7 | Ag88 24%, Ag87 7%, Ag84 6% |
| up | 401 | 1.47 | 0.00 | 7.7 | Cr66 31%, Cr75 13%, Cr79 7% |
| down | 393 | 0.84 | 1.00 | 2.9 | Cr73 56%, O23 15%, O19 5% |
| down | 394 | 1.47 | 0.00 | 7.8 | Cr66 32%, Cr75 12%, Cr79 6% |

E_defect − E_perfect = −1222.3702 − (−1218.6029) = −3.767 eV.

With the second sampling of k the same atoms gave this.

```
   1 F= -.12224092E+04 E0= -.12224092E+04  d E =-.861856E-27  mag=     7.0000
```

There the difference is −1222.4092 − (−1218.6366) = −3.773 eV. The error bar is √(0.005² + 0.106²), which is rounded to 0.11 eV.

Against the pure elements, with E_F = 0, E_f = −3.767 − (−3.410) = −0.36 ± 0.11 eV. It becomes −0.36 − (−1.62) = 1.26 eV when O-rich and −0.36 − (−1.15) = 0.79 eV when O-poor.

##### Charge −1, started in void 1, away from the host's anions

VASP printed this energy after each step of the relaxation, in eV, and then these last iterations.

```
   1 F= -.12142430E+04 E0= -.12142391E+04  d E =-.792987E-02  mag=     8.0000
   1 F= -.12129688E+04 E0= -.12129648E+04  d E =-.121297E+04  mag=     7.9994
   2 F= -.12146097E+04 E0= -.12146052E+04  d E =-.121461E+04  mag=     8.0000
   3 F= -.12149064E+04 E0= -.12149012E+04  d E =-.121491E+04  mag=     7.9290
   4 F= -.12147715E+04 E0= -.12147661E+04  d E =-.121477E+04  mag=     6.7528
   5 F= -.12150515E+04 E0= -.12150513E+04  d E =-.121505E+04  mag=     6.0069
   6 F= -.12150734E+04 E0= -.12150734E+04  d E =-.121507E+04  mag=     6.0000
   7 F= -.12149772E+04 E0= -.12149772E+04  d E =-.121498E+04  mag=     6.0002
   8 F= -.12151674E+04 E0= -.12151674E+04  d E =-.121517E+04  mag=     6.0000
   9 F= -.12151993E+04 E0= -.12151993E+04  d E =-.121520E+04  mag=     6.0000
  10 F= -.12151707E+04 E0= -.12151707E+04  d E =-.121517E+04  mag=     6.0000
  11 F= -.12152772E+04 E0= -.12152772E+04  d E =-.121528E+04  mag=     6.0000
  12 F= -.12152423E+04 E0= -.12152423E+04  d E =-.121524E+04  mag=     6.0000
  13 F= -.12153059E+04 E0= -.12153059E+04  d E =-.121531E+04  mag=     6.0000
  14 F= -.12153300E+04 E0= -.12153300E+04  d E =-.121533E+04  mag=     6.0000
  15 F= -.12153094E+04 E0= -.12153094E+04  d E =-.121531E+04  mag=     6.0000
  16 F= -.12153407E+04 E0= -.12153407E+04  d E =-.121534E+04  mag=     6.0000
  17 F= -.12153388E+04 E0= -.12153388E+04  d E =-.121534E+04  mag=     6.0000
  18 F= -.12153331E+04 E0= -.12153331E+04  d E =-.121533E+04  mag=     6.0000
  19 F= -.12153304E+04 E0= -.12153304E+04  d E =-.121533E+04  mag=     6.0000
  20 F= -.12153328E+04 E0= -.12153328E+04  d E =-.121533E+04  mag=     6.0000
  21 F= -.12153249E+04 E0= -.12153249E+04  d E =-.121532E+04  mag=     6.0000
  22 F= -.12153240E+04 E0= -.12153240E+04  d E =-.121532E+04  mag=     6.0000
  23 F= -.12153094E+04 E0= -.12153094E+04  d E =-.121531E+04  mag=     6.0000
   1 F= -.12153448E+04 E0= -.12153448E+04  d E =-.682535E-18  mag=     6.0000

       N       E                     dE             d eps       ncg     rms          rms(c)
DAV:   1    -0.121534438453E+04   -0.12153E+04   -0.29896E-02  2355   0.327E-01    0.202E-01
DAV:   2    -0.121534469467E+04   -0.31014E-03   -0.34864E-03  1155   0.204E-01    0.203E-01
DAV:   3    -0.121534475747E+04   -0.62801E-04   -0.95357E-04  1020   0.125E-01
   1 F= -.12153448E+04 E0= -.12153448E+04  d E =-.682535E-18  mag=     6.0000

  free  energy   TOTEN  =     -1215.34475747 eV
  energy  without entropy=    -1215.34475747  energy(sigma->0) =    -1215.34475747
```

It has 2 electrons more than the nominal charges would give. It started from the perfect crystal's positions, slightly shaken. In 25 steps F fell by 1.10 eV, E0 ended at −1215.3448 eV, and the largest force ended at 0.516 eV/Å. The cell's moment is 6.00 μB, against 8.00 without the defect. The relaxation and the second sampling of k took 71 min of wall time on 60 CPU cores.

Its atoms are H 1, O 2 to 65, Cr 66 to 81, Ag 82 to 89 and Ce 90 to 97. These are the relaxed atoms nearest to the defect, and any others that moved far, with the moments that VASP found in their spheres.

| Atom | From the defect (Å) | Offset x, y, z (Å) | Moved (Å) | Moment (μB) |
|---|---|---|---|---|
| H1 (the defect's) | 0.00 | 0.00 0.00 0.00 |  | −0.01 |
| Ag82 | 1.62 | −1.05 −0.58 1.08 | 0.21 | −0.01 |
| O13 | 2.20 | 1.53 0.85 −1.33 | 0.07 | 0.00 |
| O62 | 2.26 | 0.33 −2.13 −0.69 | 0.16 | −0.01 |
| O10 | 2.32 | −0.87 2.08 0.52 | 0.31 | −0.01 |
| O16 | 2.57 | −1.65 0.53 −1.90 | 0.04 | 0.00 |
| O39 | 2.78 | 0.57 −0.48 2.67 | 0.11 | −0.01 |
| O8 | 2.78 | 2.08 1.25 1.36 | 0.12 | −0.01 |
| O21 | 3.07 | −2.80 −1.22 −0.29 | 0.05 | 0.00 |
| Cr67 | 3.18 | 2.73 −0.26 −1.59 | 0.06 | 0.01 |
| O5 | 3.19 | 2.92 −1.25 −0.27 | 0.01 | 0.00 |
| Ce90 | 3.34 | 1.39 3.04 −0.07 | 0.04 | 0.98 |
| Cr77 | 3.43 | 1.93 0.47 2.79 | 0.06 | 0.01 |
| Cr71 | 3.46 | −3.06 −0.23 −1.60 | 0.03 | 0.01 |

VASP's levels round the last filled one were these, in eV.

```
 spin component 1
 k-point     1 :       0.2300   -0.2300   -0.2920
  band No.  band energies     occupation
    395       3.3254      1.00000
    396       3.3638      1.00000
    397       3.3748      1.00000
    398       3.4589      1.00000
    399       3.5500      1.00000
    400       4.8284      1.00000
    401       5.0801      0.00000
    402       5.1373      0.00000
    403       5.1684      0.00000
    404       5.1874      0.00000
    405       5.2370      0.00000
    406       5.2666      0.00000
 spin component 2
 k-point     1 :       0.2300   -0.2300   -0.2920
  band No.  band energies     occupation
    389       3.3217      1.00000
    390       3.3628      1.00000
    391       3.3744      1.00000
    392       3.4576      1.00000
    393       3.5444      1.00000
    394       4.8181      1.00000
    395       5.0895      0.00000
    396       5.1462      0.00000
    397       5.1796      0.00000
    398       5.1939      0.00000
    399       5.2450      0.00000
    400       5.2769      0.00000
```

The mean potential at the atoms differs from the perfect cell's so that −0.038 eV is added to each, and the perfect cell's highest filled level, 3.570 eV, is taken away. The shares are from VASP's projections on the atoms.

| Spin | Band | Level (eV) | Filling | Atoms spanned | Largest shares |
|---|---|---|---|---|---|
| up | 400 | 1.22 | 1.00 | 8.8 | Ag82 26%, Cr71 12%, Cr77 10% |
| up | 401 | 1.47 | 0.00 | 8.2 | Cr79 28%, Cr70 18%, Cr66 7% |
| down | 394 | 1.21 | 1.00 | 8.4 | Ag82 27%, Cr71 12%, Cr77 11% |
| down | 395 | 1.48 | 0.00 | 8.2 | Cr79 28%, Cr70 18%, Cr66 6% |

VASP's potentials at the atoms were these, in eV.

```
       1 -33.1478       2 -74.7872       3 -74.8951       4 -75.1494       5 -74.9196
       6 -74.9604       7 -75.1221       8 -74.6863       9 -74.9576      10 -74.9991
      11 -75.0865      12 -75.0291      13 -75.0057      14 -75.2982      15 -75.1522
      16 -74.7845      17 -75.0624      18 -74.9440      19 -74.9869      20 -75.1221
      21 -74.9187      22 -75.1565      23 -75.1605      24 -75.0090      25 -74.9361
      26 -75.0861      27 -75.0643      28 -75.0421      29 -74.8427      30 -75.2928
      31 -75.0681      32 -74.8620      33 -74.9935      34 -74.9114      35 -74.7363
      36 -75.1378      37 -75.1131      38 -75.1687      39 -74.9956      40 -74.9507
      41 -74.6233      42 -75.0884      43 -74.9092      44 -75.0901      45 -75.0677
      46 -75.2975      47 -75.3374      48 -75.0652      49 -74.8424      50 -74.8913
      51 -75.0178      52 -74.8886      53 -75.1608      54 -75.1417      55 -75.2324
      56 -74.9768      57 -74.9921      58 -75.1277      59 -75.1515      60 -74.8949
      61 -75.1181      62 -75.1587      63 -75.3322      64 -75.0144      65 -75.1010
      66-159.8543      67-159.5935      68-159.3409      69-159.6762      70-159.8671
      71-159.3971      72-159.6614      73-159.6785      74-159.8656      75-159.8525
      76-159.6847      77-159.2582      78-159.5415      79-159.9162      80-159.6498
      81-159.7210      82 -78.2573      83 -77.7204      84 -77.6540      85 -77.6603
      86 -77.7011      87 -77.5347      88 -77.6812      89 -77.6390      90 -83.9606
      91 -83.9771      92 -84.0393      93 -83.9631      94 -84.0235      95 -83.9532
      96 -83.9845      97 -83.9862
```

The point-charge model gives +0.177 eV for the images. Beyond 5.58 Å the 43 far atoms' potentials differ from the model's by −0.041 V, with a scatter of 0.044 V. So E_corr = 0.177 − (−1)(−0.041) = +0.135 eV.

E_defect − E_perfect = −1215.3448 − (−1218.6029) = 3.258 eV.

With the second sampling of k the same atoms gave this.

```
   1 F= -.12153452E+04 E0= -.12153452E+04  d E =-.104842E-18  mag=     6.0000
```

There the difference is −1215.3452 − (−1218.6366) = 3.291 eV. The error bar is √(0.033² + 0.044² + 0.006²), which is rounded to 0.06 eV.

Against the pure elements, with E_F = 0, E_f = 3.258 + (0.135) − (−3.410) + (−1)(3.605) = 3.20 ± 0.06 eV. It becomes 3.20 − (−1.62) = 4.82 eV when O-rich and 3.20 − (−1.15) = 4.35 eV when O-poor.

##### Its transition levels

Its lowest states cross where E_F = (−0.36 − (−1.15))/1 = 0.80 eV, from +1 to 0.

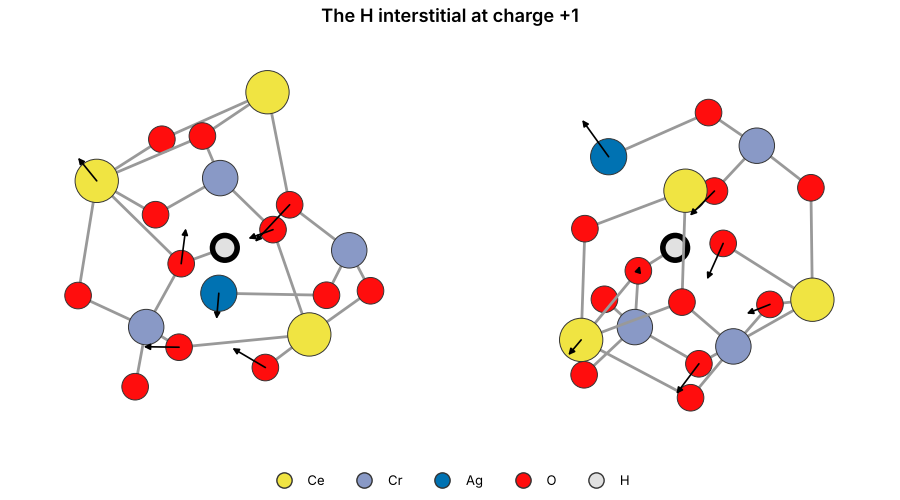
The relaxed atoms within 3.6 Å of the H interstitial at charge +1, in two views. The defect's own atom has a thick black ring. An arrow starts at an atom's new place and shows the move that brought it there, 5 times enlarged, where that is over 0.1 Å.

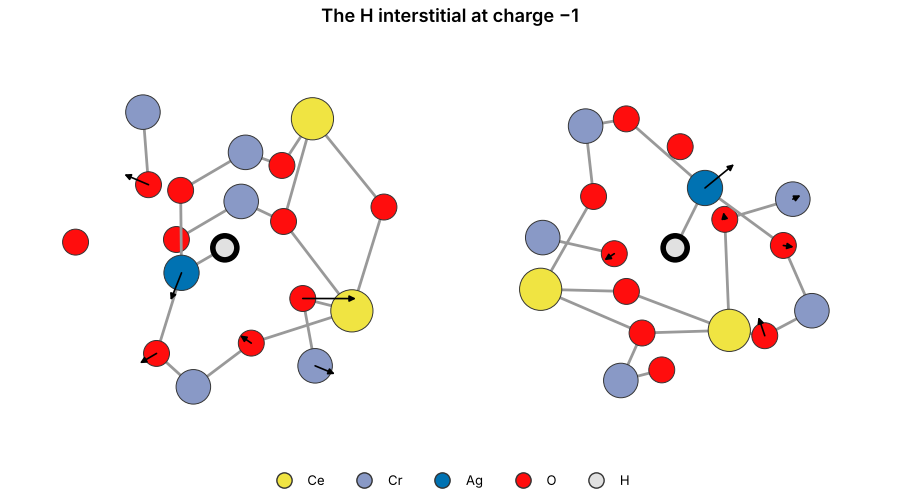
The relaxed atoms within 3.7 Å of the H interstitial at charge −1, in two views. The defect's own atom has a thick black ring. An arrow starts at an atom's new place and shows the move that brought it there, 4 times enlarged, where that is over 0.1 Å.

### All the dopants' energies

| Dopant | Charge | O-rich (eV) | O-poor (eV) | Error bar (eV) |
|---|---|---|---|---|
| Ca-on-Ce substitute | −1 | −0.86 | 0.53 | 0.08 |
| Sr-on-Ag substitute | +1 | −1.99 | −2.41 | 0.06 |
| Sr-on-Ag substitute | 0 | −0.70 | −1.12 | 0.09 |
| N-on-O substitute | 0 | 4.35 | 3.41 | 0.06 |
| N-on-O substitute | −1 | 4.52 | 3.58 | 0.10 |
| F-on-O substitute | +1 | 1.39 | 1.22 | 0.04 |
| F-on-O substitute | 0 | 1.78 | 1.61 | 0.03 |
| F-on-O substitute | −1 | 3.12 | 2.95 | 0.05 |
| Nb-on-Cr substitute | −1 | 2.24 | 2.00 | 0.06 |
| Zr-on-Ce substitute | +1 | 0.67 | 1.11 | 0.08 |
| Zr-on-Ce substitute | 0 | 1.96 | 2.41 | 0.07 |
| Zr-on-Ce substitute | −1 | 3.50 | 3.95 | 0.07 |
| H interstitial | +1 | 0.47 | −0.01 | 0.09 |
| H interstitial | 0 | 1.26 | 0.79 | 0.11 |
| H interstitial | −1 | 4.82 | 4.35 | 0.06 |

These are for a Fermi level at the valence band's top. A value that stays negative at the crystal's own Fermi level means that the dopant would alloy with it, or form a compound that wasn't counted.

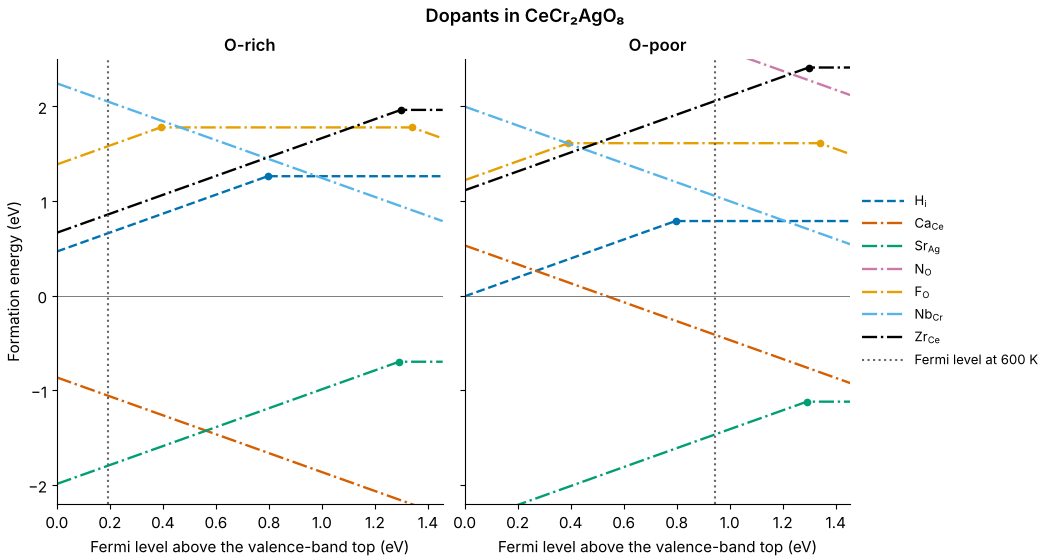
Each dopant's formation energy against the Fermi level, in the lowest of the charge states that gave an energy, under O-rich and O-poor conditions. A line's slope is the charge, and a dot is a transition level. Each dopant is as rich as its element and the binaries that were calculated allow, and its subscript is the site that it takes, or i between the sites. The dotted line is the Fermi level at which the undoped crystal is neutral at 600 K. Lines above 2.5 eV or below −2.2 eV are cut off.

| Dopant | Transition levels (eV above the valence band's top) |
|---|---|
| Ca-on-Ce substitute | −1 throughout, of the charges tried |
| Sr-on-Ag substitute | (+1/0) at 1.29 ± 0.08; at 0 the electron is mainly on a host Cr |
| N-on-O substitute | (0/−1) at 0.17 ± 0.06; at 0 the hole is mainly on a host Ag |
| F-on-O substitute | (+1/0) at 0.39 ± 0.05; (0/−1) at 1.34 ± 0.06; at 0 the electron is mainly on a host Cr |
| Nb-on-Cr substitute | −1 throughout, of the charges tried |
| Zr-on-Ce substitute | (+1/0) at 1.30 ± 0.08; at 0 the electron is mainly on a host Cr |
| H interstitial | (+1/0) at 0.80 ± 0.14; at 0 the electron is mainly on a host Cr |

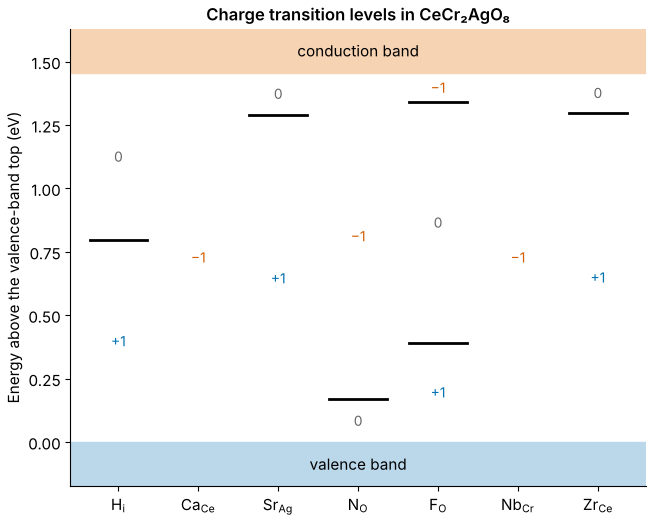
Each dopant's transition levels in the gap, as black bars, with the charge that it takes for a Fermi level between them. Only some charges were tried, so a level can be missing, most of all for a dear defect. One without a bar keeps one of those charges across the gap, and a range too narrow for a label has none.

### What doping would give

For each dopant the neutrality of the crystal was solved again, with 1.0×10¹⁸ of its atoms per cm³ put in whether or not they would dissolve. The native defects reach equilibrium with them at 600 K, and all are then frozen and cooled to 300 K. Where native defects are cheap they take up a dopant's charge, and the carriers stay near the undoped crystal's, which has 8.6×10¹⁷ holes and under 1 electrons per cm³ when O-rich and 5.4×10² holes and 8.3×10¹¹ electrons per cm³ when O-poor.

| Dopant | Condition | Fermi level at 600 K (eV) | Commonest native defect (cm⁻³) | Fermi level at 300 K (eV) | Free holes (cm⁻³) | Free electrons (cm⁻³) | Self-trapped carriers (cm⁻³) | The sought free carrier, middle 68% of 150 draws from the error bars |
|---|---|---|---|---|---|---|---|---|
| Ca-on-Ce substitute | O-rich | 0.18 | Ag vacancy, 1.1×10¹⁸ | 0.06 | 1.1×10¹⁸ | under 1 | not calculated | holes, 4.7×10¹⁷ to 2.0×10¹⁸ |
| Ca-on-Ce substitute | O-poor | 0.86 | Ce-on-Ag antisite, 5.1×10¹⁷ | 0.91 | 5.7×10³ | 7.8×10¹⁰ | not calculated | holes, 3.1×10² to 1.3×10⁵ |
| Sr-on-Ag substitute | O-rich | 0.21 | Ag vacancy, 2.0×10¹⁸ | 0.08 | 6.4×10¹⁷ | under 1 | not calculated | electrons, under 1 |
| Sr-on-Ag substitute | O-poor | 1.12 | Ag vacancy, 4.8×10¹⁷ | 1.28 | under 1 | 1.2×10¹⁷ | not calculated | electrons, 1.5×10¹⁵ to 4.1×10¹⁷ |
| N-on-O substitute | O-rich | 0.18 | Ag vacancy, 1.3×10¹⁸ | 0.09 | 4.6×10¹⁷ | under 1 | not calculated | holes, 2.1×10¹⁷ to 1.7×10¹⁸ |
| N-on-O substitute | O-poor | 0.86 | Ce-on-Ag antisite, 5.1×10¹⁷ | 0.91 | 5.7×10³ | 7.8×10¹⁰ | not calculated | holes, 3.4×10² to 1.7×10⁵ |
| F-on-O substitute | O-rich | 0.21 | Ag vacancy, 2.0×10¹⁸ | 0.08 | 6.1×10¹⁷ | under 1 | not calculated | electrons, under 1 |
| F-on-O substitute | O-poor | 0.95 | Ce-on-Ag antisite, 2.3×10¹⁶ | 0.97 | 5.4×10² | 8.4×10¹¹ | not calculated | electrons, 5.2×10¹⁰ to 2.3×10¹³ |
| Nb-on-Cr substitute | O-rich | 0.18 | Ag vacancy, 1.1×10¹⁸ | 0.06 | 1.1×10¹⁸ | under 1 | not calculated | holes, 4.7×10¹⁷ to 2.0×10¹⁸ |
| Nb-on-Cr substitute | O-poor | 0.86 | Ce-on-Ag antisite, 5.1×10¹⁷ | 0.91 | 5.7×10³ | 7.8×10¹⁰ | not calculated | holes, 3.1×10² to 1.3×10⁵ |
| Zr-on-Ce substitute | O-rich | 0.21 | Ag vacancy, 2.0×10¹⁸ | 0.08 | 6.4×10¹⁷ | under 1 | not calculated | electrons, under 1 |
| Zr-on-Ce substitute | O-poor | 1.12 | Ag vacancy, 4.9×10¹⁷ | 1.28 | under 1 | 1.4×10¹⁷ | not calculated | electrons, 2.3×10¹⁵ to 3.8×10¹⁷ |
| H interstitial | O-rich | 0.21 | Ag vacancy, 2.0×10¹⁸ | 0.08 | 6.4×10¹⁷ | under 1 | not calculated | electrons, under 1 |
| H interstitial | O-poor | 0.97 | Ag vacancy, 2.4×10¹⁶ | 0.95 | 1.4×10³ | 3.3×10¹¹ | not calculated | electrons, 3.6×10¹⁰ to 3.4×10¹³ |

### Limits

Each dopant was tried on one site, from one start for each charge, and all of hydrogen's charges started from its neutral structure, and −1 was also started in the void furthest from the anions, where it may have bonded to a cation. One that would rather sit elsewhere, or pair with a native defect, could compensate itself, and that wasn't tested. The error bars leave out the cell's size and the functional.

Further known sources of error: a numerical error that none of the above covers.

